# Simulated properties of Al5Bi2Cl21, polymorph S458

The nominal charges in Al5Bi2Cl21 are Al +3, Bi +3 and Cl -1. A structure search gave the polymorphs and their orderings their names. “The learned potential” is the interatomic potential of that search. Our DFT code, like VASP, is a plane-wave DFT code. These logs supplement a report on the compound, whose other calculations supply the inputs that aren't derived here.

S458, an ordered state, as relaxed in r²SCAN+rVV10 with no U, in fractional coordinates:
P1; a 10.553, b 12.968, c 13.006, α 61.5, β 66.4, γ 89.9
Al 0.550 0.875 0.560
Al 0.879 0.873 0.560
Al 0.985 0.610 0.696
Al 0.312 0.613 0.692
Al 0.397 0.343 0.831
Al 0.594 0.669 0.156
Al 0.679 0.400 0.295
Al 0.006 0.403 0.291
Al 0.112 0.140 0.427
Al 0.441 0.138 0.428
Bi 0.734 0.310 0.859
Bi 0.806 0.979 0.009
Bi 0.186 0.034 0.978
Bi 0.257 0.703 0.129
Cl 0.712 0.751 0.227
Cl 0.314 0.071 0.352
Cl 0.066 0.788 0.494
Cl 0.295 0.172 0.040
Cl 0.589 0.079 0.080
Cl 0.432 0.789 0.490
Cl 0.803 0.467 0.373
Cl 0.751 0.806 0.484
Cl 0.494 0.522 0.629
Cl 0.403 0.747 0.237
Cl 0.070 0.823 0.215
Cl 0.872 0.519 0.628
Cl 0.240 0.207 0.504
Cl 0.188 0.546 0.614
Cl 0.922 0.191 0.772
Cl 0.119 0.494 0.360
Cl 0.497 0.491 0.359
Cl 0.279 0.262 0.760
Cl 0.677 0.942 0.635
Cl 0.588 0.266 0.751
Cl 0.402 0.934 0.907
Cl 0.559 0.224 0.497
Cl 0.925 0.225 0.493
Cl 0.696 0.840 0.947
Cl 0.117 0.689 0.762
Cl 0.058 0.926 0.899
Cl 0.774 0.579 0.093
Cl 0.996 0.961 0.629
Cl 0.361 0.960 0.628
Cl 0.103 0.573 0.084
Cl 0.518 0.416 0.910
Cl 0.473 0.596 0.078
Cl 0.196 0.319 0.226
Cl 0.432 0.697 0.762
Cl 0.795 0.694 0.761
Cl 0.559 0.315 0.226
Cl 0.933 0.086 0.089
Cl 0.874 0.324 0.226
Cl 0.630 0.052 0.360
Cl 0.888 0.440 0.904
Cl 0.217 0.434 0.895
Cl 0.995 0.051 0.359
Al has 6 Cl at 2.30–2.35 Å; Bi has 6 Cl at 2.67–2.80 Å.
By those neighbours, the Al polyhedra share edges with one another and form chains; the Bi polyhedra share edges with one another and form isolated groups. All the bonds between cations and anions together form sheets.

A calculation below may use another cell or other axes, or relax the structure again.

## Thermal expansion and heat capacity of polymorph S458

The phonons here are calculated in the learned interatomic potential that was used for the structure search.

A harmonic crystal doesn't expand. A real one does because its frequencies change with strain, so that straining it can lower the phonons' free energy at the cost of some elastic energy. Two routes are taken. The first expands to first order about the static structure, which gives every direction. The second finds the least of the free energy over several volumes, which also gives the bulk modulus against temperature, but it keeps the static shape of the cell at each volume. Neither includes the change of frequency that the phonons' own amplitudes bring.

### Polymorph S458

The structure (P-1, 56 atoms) was taken from DFT and relaxed again in the learned potential, since phonons need a structure at rest in the forces that are used. Its volume went from 24.870 to 24.697 Å³ per atom, a change of −0.7%, and the furthest that an atom moved within the cell was 0.167 Å. The conventional cell is then a = 10.533, b = 13.074 and c = 12.987 Å, with α = 60.4°, β = 66.6° and γ = 90.0°.

The force constants come from moving each of the 56 atoms of the primitive cell by ±0.02 Å along three axes, in a supercell of 1680 atoms whose shortest repeat is 36.2 Å. On a mesh of 8×6×6 wave vectors, which avoids Γ, the frequencies reach 14.56 THz and average 6.16 THz. As interpolated, the lowest is imaginary, at 0.21i THz, and the 0.03% of the modes that are imaginary or under 0.1 THz are left out of every sum.

The softest interpolated modes were calculated again in supercells that hold their wave vectors, which are given in the conventional cell's reciprocal axes.

| q | Atoms in the supercell | Lowest mode as interpolated (THz) | Calculated directly (THz) |
| --- | --- | --- | --- |
| (1/4, −1/4, 0) | 224 | 0.25i | 0.37 |
| (−1/5, 1/5, 0) | 280 | 0.27i | 0.29 |

The mesh's modes are spread as follows, per atom of the crystal. Each mode is divided among the elements by their shares of its kinetic energy.

| Frequency (THz) | All | Al | Cl | Bi |
| --- | --- | --- | --- | --- |
| 0.00 to 0.49 | 0.0114 | 0.0010 | 0.0063 | 0.0041 |
| 0.49 to 0.97 | 0.0993 | 0.0039 | 0.0422 | 0.0532 |
| 0.97 to 1.46 | 0.0988 | 0.0077 | 0.0568 | 0.0343 |
| 1.46 to 1.94 | 0.1184 | 0.0097 | 0.0875 | 0.0213 |
| 1.94 to 2.43 | 0.1301 | 0.0093 | 0.0900 | 0.0308 |
| 2.43 to 2.91 | 0.1203 | 0.0070 | 0.0971 | 0.0162 |
| 2.91 to 3.40 | 0.1636 | 0.0112 | 0.1416 | 0.0108 |
| 3.40 to 3.88 | 0.1518 | 0.0117 | 0.1317 | 0.0084 |
| 3.88 to 4.37 | 0.1576 | 0.0153 | 0.1380 | 0.0044 |
| 4.37 to 4.85 | 0.1457 | 0.0153 | 0.1280 | 0.0024 |
| 4.85 to 5.34 | 0.0903 | 0.0086 | 0.0793 | 0.0024 |
| 5.34 to 5.83 | 0.1468 | 0.0169 | 0.1274 | 0.0026 |
| 5.83 to 6.31 | 0.1998 | 0.0148 | 0.1817 | 0.0032 |
| 6.31 to 6.80 | 0.1218 | 0.0143 | 0.1034 | 0.0041 |
| 6.80 to 7.28 | 0.1791 | 0.0147 | 0.1574 | 0.0069 |
| 7.28 to 7.77 | 0.1424 | 0.0080 | 0.1314 | 0.0029 |
| 7.77 to 8.25 | 0.1411 | 0.0090 | 0.1301 | 0.0020 |
| 8.25 to 8.74 | 0.0670 | 0.0039 | 0.0617 | 0.0014 |
| 8.74 to 9.22 | 0.1071 | 0.0198 | 0.0872 | 0.0002 |
| 9.22 to 9.71 | 0.1409 | 0.0193 | 0.1213 | 0.0003 |
| 9.71 to 10.20 | 0.0525 | 0.0254 | 0.0266 | 0.0005 |
| 10.20 to 10.68 | 0.0697 | 0.0421 | 0.0269 | 0.0007 |
| 10.68 to 11.17 | 0.0583 | 0.0372 | 0.0206 | 0.0005 |
| 11.17 to 11.65 | 0.0430 | 0.0286 | 0.0142 | 0.0002 |
| 11.65 to 12.14 | 0.0403 | 0.0282 | 0.0119 | 0.0002 |
| 12.14 to 12.62 | 0.0645 | 0.0474 | 0.0170 | 0.0001 |
| 12.62 to 13.11 | 0.0799 | 0.0608 | 0.0189 | 0.0001 |
| 13.11 to 13.59 | 0.0428 | 0.0330 | 0.0098 | 0.0001 |
| 13.59 to 14.08 | 0.0087 | 0.0066 | 0.0021 | 0.0000 |
| 14.08 to 14.56 | 0.0067 | 0.0051 | 0.0016 | 0.0000 |

#### Heat capacity and entropy

With x = hν/kT, a mode adds k·x²eˣ/(eˣ − 1)² to the heat capacity, k[x/(eˣ − 1) − ln(1 − e⁻ˣ)] to the entropy, and hν/2 + kT ln(1 − e⁻ˣ) to the free energy. These are averaged over the mesh, and given per atom. The mean square frequency is 49.21 THz², which corresponds to a Debye temperature of (h/k)·√(5⟨ν²⟩/3) = 435 K.

| T (K) | Free energy (meV) | Energy (meV) | Entropy (k) | Cv (k) | Cv (J/(g K)) |
| --- | --- | --- | --- | --- | --- |
| 0 | 38.19 | 38.19 | 0.0000 | 0.0000 | 0.0000 |
| 30 | 37.99 | 38.57 | 0.2242 | 0.3831 | 0.0688 |
| 40 | 37.74 | 38.98 | 0.3602 | 0.5727 | 0.1028 |
| 50 | 37.36 | 39.56 | 0.5089 | 0.7669 | 0.1376 |
| 75 | 35.84 | 41.72 | 0.9093 | 1.2305 | 0.2208 |
| 100 | 33.44 | 44.80 | 1.3185 | 1.6183 | 0.2904 |
| 125 | 30.17 | 48.63 | 1.7134 | 1.9186 | 0.3443 |
| 150 | 26.08 | 53.02 | 2.0842 | 2.1444 | 0.3848 |
| 200 | 15.63 | 62.95 | 2.7456 | 2.4403 | 0.4379 |
| 250 | 2.56 | 73.87 | 3.3103 | 2.6122 | 0.4688 |
| 300 | −12.78 | 85.37 | 3.7966 | 2.7179 | 0.4877 |
| 350 | −30.07 | 97.24 | 4.2211 | 2.7865 | 0.5000 |
| 400 | −49.08 | 109.35 | 4.5964 | 2.8332 | 0.5084 |
| 450 | −69.63 | 121.63 | 4.9321 | 2.8663 | 0.5144 |
| 500 | −91.54 | 134.04 | 5.2354 | 2.8905 | 0.5187 |
| 600 | −139.00 | 159.10 | 5.7655 | 2.9227 | 0.5245 |
| 700 | −190.68 | 184.37 | 6.2177 | 2.9425 | 0.5280 |
| 800 | −246.00 | 209.79 | 6.6115 | 2.9556 | 0.5304 |
| 900 | −304.50 | 235.30 | 6.9602 | 2.9646 | 0.5320 |
| 1000 | −365.85 | 260.88 | 7.2729 | 2.9711 | 0.5332 |

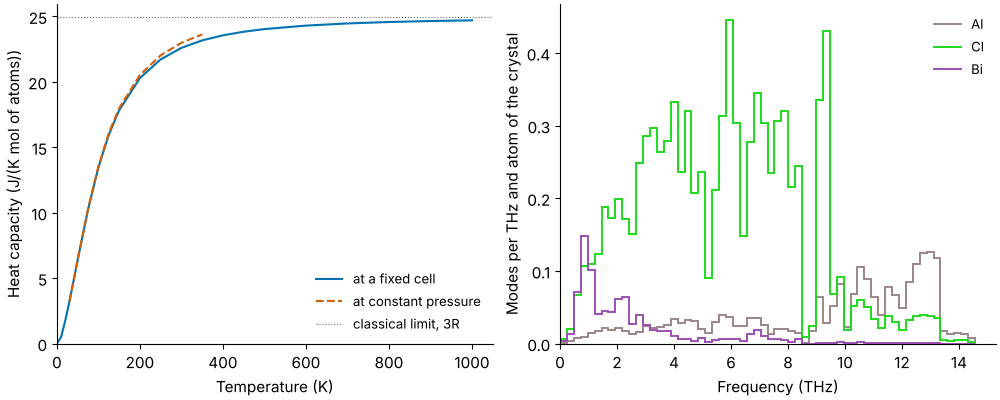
The lattice's heat capacity in S458 (left), and the density of the phonons from which it comes, divided among the elements by their shares of each mode's kinetic energy (right). The curve at constant pressure ends before the strain from warming passes 1.7% in the mean or 3% in one direction.

#### Stiffness

The cell was strained by ±0.6% in each of the six Voigt directions, with shears as engineering strains, and its atoms were relaxed each time. x, y and z are the Cartesian axes in which the conventional cell's unit vectors are a = (−1.000, 0.000, −0.004), b = (0.001, −1.000, 0.009), c = (−0.399, −0.488, 0.776). Stresses are in GPa, and positive in tension.

| Strain | xx | yy | zz | yz | xz | xy | Energy (meV/atom) | Largest shift (Å) |
| --- | --- | --- | --- | --- | --- | --- | --- | --- |
| +xx | 0.307 | 0.100 | 0.052 | 0.036 | 0.000 | 0.006 | 0.145 | 0.039 |
| −xx | −0.309 | −0.107 | −0.057 | −0.038 | −0.001 | −0.010 | 0.143 | 0.047 |
| +yy | 0.102 | 0.216 | 0.077 | 0.089 | 0.002 | 0.005 | 0.103 | 0.034 |
| −yy | −0.104 | −0.220 | −0.081 | −0.091 | −0.002 | −0.008 | 0.104 | 0.037 |
| +zz | 0.053 | 0.077 | 0.095 | −0.004 | 0.000 | −0.003 | 0.048 | 0.021 |
| −zz | −0.055 | −0.081 | −0.103 | 0.007 | −0.001 | 0.002 | 0.050 | 0.021 |
| +yz | 0.037 | 0.089 | −0.006 | 0.070 | −0.001 | 0.001 | 0.036 | 0.012 |
| −yz | −0.037 | −0.091 | 0.005 | −0.069 | 0.001 | −0.002 | 0.035 | 0.013 |
| +xz | 0.000 | 0.002 | −0.001 | 0.000 | 0.038 | 0.022 | 0.021 | 0.016 |
| −xz | −0.001 | −0.002 | −0.002 | 0.002 | −0.038 | −0.022 | 0.021 | 0.016 |
| +xy | 0.008 | 0.007 | −0.003 | 0.002 | 0.022 | 0.061 | 0.031 | 0.028 |
| −xy | −0.007 | −0.006 | 0.002 | −0.001 | −0.022 | −0.063 | 0.032 | 0.026 |

Each column of the stiffness is the difference between two such stresses over 0.012. So C₁₁ = (0.307 − (−0.309))/0.012 = 51.3 GPa. Making the matrix symmetric and giving it the relaxed structure's symmetry changes no entry by more than 0.1 GPa.

| C (GPa) | xx | yy | zz | yz | xz | xy |
| --- | --- | --- | --- | --- | --- | --- |
| xx | 51.3 | 17.2 | 9.1 | 6.2 | 0.1 | 1.3 |
| yy | 17.2 | 36.3 | 13.2 | 15.0 | 0.4 | 1.1 |
| zz | 9.1 | 13.2 | 16.5 | −0.9 | 0.1 | −0.5 |
| yz | 6.2 | 15.0 | −0.9 | 11.6 | −0.2 | 0.3 |
| xz | 0.1 | 0.4 | 0.1 | −0.2 | 6.3 | 3.6 |
| xy | 1.3 | 1.1 | −0.5 | 0.3 | 3.6 | 10.4 |

Its least eigenvalue is 1.1 GPa, so it resists every strain. Its inverse is the compliance S, and one over the sum of S's upper left nine entries is the static bulk modulus under even pressure, 14.6 GPa.

#### Grüneisen parameters

The force constants were calculated again in each of the twelve strained cells. A mode with eigenvector e and angular frequency ω then has γᵢ = −⟨e|∂D/∂εᵢ|e⟩/(2ω²) = −∂ln ω/∂εᵢ, where D is the dynamical matrix, and its volume parameter is the mean of γ along x, y and z. The optical modes at Γ are these. Modes within 0.005 THz share their mean. No separate long-range electric term is added to the phonons, so the splitting of longitudinal from transverse optical modes is missing at Γ and rough near it.

| Mode | THz | Mostly | γ xx | γ yy | γ zz | γ volume |
| --- | --- | --- | --- | --- | --- | --- |
| 4 | 0.75 | Cl 50% | −8.72 | 7.71 | 4.23 | 1.07 |
| 5 | 0.91 | Bi 62% | −0.50 | −0.70 | 0.71 | −0.17 |
| 6 | 0.92 | Bi 56% | −2.74 | −1.05 | 1.88 | −0.64 |
| 7 | 0.96 | Bi 74% | 1.67 | 1.16 | 1.46 | 1.43 |
| 8 | 1.02 | Bi 48% | −3.10 | 1.73 | 2.53 | 0.38 |
| 9 | 1.10 | Cl 52% | 0.30 | −0.17 | 2.02 | 0.71 |
| 10 | 1.20 | Bi 50% | −0.15 | 1.19 | 1.51 | 0.85 |
| 11 | 1.49 | Cl 78% | 1.22 | 2.09 | 3.67 | 2.32 |
| 12 | 1.50 | Cl 73% | 1.22 | 2.09 | 3.67 | 2.32 |
| 13 | 1.62 | Cl 81% | −2.12 | 1.12 | 3.33 | 0.78 |
| 14 | 1.63 | Cl 65% | 0.41 | 0.85 | 2.02 | 1.09 |
| 15 | 1.71 | Cl 62% | 0.92 | 1.34 | 1.31 | 1.19 |
| 16 | 1.73 | Cl 56% | 0.24 | 0.69 | 0.99 | 0.64 |
| 17 | 1.77 | Cl 75% | 0.73 | 1.24 | 2.79 | 1.59 |
| 18 | 1.89 | Cl 64% | −0.83 | 1.66 | 1.62 | 0.82 |
| 19 | 1.96 | Cl 81% | 0.47 | 1.21 | 2.75 | 1.48 |
| 20 | 2.02 | Cl 79% | −0.44 | 0.52 | 1.83 | 0.64 |
| 21 | 2.06 | Cl 88% | 0.30 | 1.52 | 2.12 | 1.31 |
| 22 | 2.17 | Cl 72% | 1.05 | 0.38 | 0.66 | 0.70 |
| 23 | 2.22 | Cl 65% | 0.06 | 1.14 | 1.24 | 0.81 |
| 24 | 2.22 | Bi 62% | 0.06 | 1.14 | 1.24 | 0.81 |
| 25 | 2.34 | Cl 74% | 0.77 | 1.28 | 1.68 | 1.24 |
| 26 | 2.35 | Cl 84% | 1.82 | 0.72 | 0.87 | 1.14 |
| 27 | 2.51 | Cl 89% | 0.80 | 0.91 | 1.65 | 1.12 |
| 28 | 2.64 | Cl 82% | 1.81 | 1.55 | 1.34 | 1.57 |
| 29 | 2.75 | Cl 84% | 0.91 | 1.04 | 1.46 | 1.14 |
| 30 | 2.76 | Cl 86% | 1.84 | 0.95 | 0.68 | 1.16 |
| 31 | 2.83 | Cl 84% | 0.89 | 0.97 | 1.09 | 0.98 |
| 32 | 2.86 | Cl 84% | 1.68 | 0.78 | 1.35 | 1.27 |
| 33 | 2.90 | Cl 63% | 0.84 | 0.72 | 0.87 | 0.81 |
| 34 | 3.00 | Cl 92% | 1.53 | 0.70 | 0.65 | 0.96 |
| 35 | 3.01 | Cl 79% | 0.58 | 1.10 | 0.70 | 0.79 |
| 36 | 3.06 | Cl 83% | 1.07 | 0.92 | 1.12 | 1.04 |
| 37 | 3.11 | Cl 88% | 1.39 | 1.07 | 0.65 | 1.04 |
| 38 | 3.13 | Cl 87% | 1.30 | 0.81 | 0.84 | 0.98 |
| 39 | 3.19 | Cl 92% | 1.21 | 1.63 | 0.91 | 1.25 |
| 40 | 3.23 | Cl 86% | 0.86 | 0.59 | 0.60 | 0.68 |
| 41 | 3.37 | Cl 86% | 1.20 | 0.99 | 0.81 | 1.00 |
| 42 | 3.41 | Cl 93% | 1.18 | 1.12 | 0.89 | 1.06 |
| 43 | 3.44 | Cl 86% | 1.21 | 0.99 | 0.72 | 0.97 |
| 44 | 3.51 | Cl 92% | 1.28 | 0.77 | 0.80 | 0.95 |
| 45 | 3.52 | Cl 85% | 1.03 | 0.82 | 0.56 | 0.80 |
| 46 | 3.61 | Cl 81% | 1.15 | 0.94 | 0.46 | 0.85 |
| 47 | 3.68 | Cl 93% | 0.97 | 0.86 | 0.93 | 0.92 |
| 48 | 3.76 | Cl 82% | 0.53 | 1.04 | 0.61 | 0.73 |
| 49 | 3.82 | Cl 86% | 1.06 | 1.30 | 0.68 | 1.01 |
| 50 | 3.82 | Cl 89% | 1.06 | 1.30 | 0.68 | 1.01 |
| 51 | 3.90 | Cl 92% | 1.21 | 1.13 | 0.53 | 0.96 |
| 52 | 3.95 | Cl 94% | 1.41 | 1.38 | 0.73 | 1.17 |
| 53 | 3.97 | Cl 83% | 1.58 | 1.02 | 0.43 | 1.01 |
| 54 | 3.99 | Cl 94% | 1.17 | 1.33 | 0.70 | 1.07 |
| 55 | 4.07 | Cl 82% | 0.78 | 0.97 | 0.74 | 0.83 |
| 56 | 4.08 | Cl 79% | 1.24 | 1.23 | 0.48 | 0.98 |
| 57 | 4.22 | Cl 90% | 1.28 | 0.79 | 0.58 | 0.88 |
| 58 | 4.27 | Cl 92% | 0.71 | 0.95 | 0.56 | 0.74 |
| 59 | 4.31 | Cl 91% | 1.07 | 0.79 | 0.55 | 0.80 |
| 60 | 4.41 | Cl 93% | 0.63 | 1.22 | 0.70 | 0.85 |
| 61 | 4.43 | Cl 94% | 1.57 | 0.71 | 0.57 | 0.95 |
| 62 | 4.46 | Cl 86% | 1.16 | 0.88 | 0.48 | 0.84 |
| 63 | 4.53 | Cl 92% | 0.90 | 0.98 | 0.61 | 0.83 |
| 64 | 4.63 | Cl 82% | 0.70 | 0.54 | 0.25 | 0.50 |
| 65 | 4.64 | Cl 76% | 0.61 | 0.39 | 0.37 | 0.46 |
| 66 | 4.79 | Cl 70% | 0.56 | 0.75 | 0.61 | 0.64 |
| 67 | 4.81 | Cl 90% | 1.22 | 0.75 | 0.55 | 0.84 |
| 68 | 4.93 | Cl 93% | 1.21 | 0.72 | 0.37 | 0.77 |
| 69 | 4.93 | Cl 84% | 1.21 | 0.72 | 0.37 | 0.77 |
| 70 | 5.02 | Cl 91% | 1.34 | 0.64 | 0.22 | 0.74 |
| 71 | 5.04 | Cl 96% | 1.25 | 1.21 | 0.76 | 1.07 |
| 72 | 5.18 | Cl 85% | 1.00 | 0.58 | 0.37 | 0.65 |
| 73 | 5.37 | Cl 86% | 0.71 | 0.64 | 0.46 | 0.60 |
| 74 | 5.42 | Cl 77% | 0.35 | 0.47 | 0.37 | 0.40 |
| 75 | 5.47 | Cl 84% | 0.63 | 0.57 | 0.54 | 0.58 |
| 76 | 5.57 | Cl 94% | 0.74 | 0.68 | 0.40 | 0.61 |
| 77 | 5.61 | Cl 88% | 1.40 | 0.66 | 0.17 | 0.75 |
| 78 | 5.71 | Cl 84% | 0.83 | 0.65 | 0.36 | 0.61 |
| 79 | 5.71 | Cl 84% | 0.83 | 0.65 | 0.36 | 0.61 |
| 80 | 5.82 | Cl 88% | 1.17 | 0.60 | 0.43 | 0.73 |
| 81 | 5.85 | Cl 96% | 0.91 | 0.86 | 0.37 | 0.71 |
| 82 | 5.85 | Cl 95% | 0.91 | 0.86 | 0.37 | 0.71 |
| 83 | 5.87 | Cl 94% | 1.41 | 0.73 | 0.38 | 0.84 |
| 84 | 5.88 | Cl 90% | 0.92 | 0.55 | 0.39 | 0.62 |
| 85 | 5.94 | Cl 98% | 1.58 | 0.56 | 0.35 | 0.83 |
| 86 | 5.96 | Cl 90% | 1.01 | 0.69 | 0.26 | 0.65 |
| 87 | 6.04 | Cl 90% | 1.13 | 0.86 | 0.39 | 0.80 |
| 88 | 6.09 | Cl 84% | 0.43 | 0.52 | 0.40 | 0.45 |
| 89 | 6.14 | Cl 87% | 0.88 | 0.72 | 0.30 | 0.64 |
| 90 | 6.14 | Cl 96% | 0.88 | 0.72 | 0.30 | 0.64 |
| 91 | 6.21 | Cl 92% | 0.86 | 0.65 | 0.51 | 0.67 |
| 92 | 6.31 | Cl 89% | 1.25 | 0.60 | 0.29 | 0.71 |
| 93 | 6.35 | Cl 77% | 0.70 | 0.35 | 0.20 | 0.42 |
| 94 | 6.36 | Cl 88% | 0.35 | 0.79 | 0.41 | 0.52 |
| 95 | 6.55 | Cl 82% | 0.77 | 0.50 | 0.23 | 0.50 |
| 96 | 6.71 | Cl 92% | 0.48 | 0.71 | 0.33 | 0.51 |
| 97 | 6.72 | Cl 90% | 0.65 | 0.48 | 0.34 | 0.49 |
| 98 | 6.72 | Cl 87% | 0.65 | 0.48 | 0.34 | 0.49 |
| 99 | 6.76 | Cl 77% | 0.72 | 0.39 | 0.12 | 0.41 |
| 100 | 6.83 | Cl 77% | 0.51 | 0.43 | 0.18 | 0.37 |
| 101 | 6.89 | Cl 87% | 0.65 | 0.93 | 0.43 | 0.67 |
| 102 | 6.90 | Cl 84% | 0.88 | 0.39 | 0.19 | 0.49 |
| 103 | 6.97 | Cl 88% | 0.69 | 0.67 | 0.20 | 0.52 |
| 104 | 7.02 | Cl 90% | 0.61 | 0.86 | 0.39 | 0.62 |
| 105 | 7.10 | Cl 95% | 0.60 | 0.66 | 0.59 | 0.62 |
| 106 | 7.11 | Cl 87% | 0.36 | 0.76 | 0.31 | 0.48 |
| 107 | 7.21 | Cl 90% | 0.11 | 0.08 | 0.27 | 0.16 |
| 108 | 7.24 | Cl 93% | 0.49 | 0.78 | 0.31 | 0.53 |
| 109 | 7.29 | Cl 96% | 1.14 | 0.39 | 0.19 | 0.58 |
| 110 | 7.37 | Cl 88% | −0.18 | 0.27 | 0.46 | 0.18 |
| 111 | 7.46 | Cl 98% | 0.74 | 0.65 | 0.33 | 0.57 |
| 112 | 7.58 | Cl 86% | 0.38 | 0.40 | 0.19 | 0.33 |
| 113 | 7.60 | Cl 95% | 0.95 | 0.51 | 0.26 | 0.57 |
| 114 | 7.61 | Cl 93% | 0.98 | 0.96 | 0.27 | 0.74 |
| 115 | 7.64 | Cl 92% | 0.55 | 0.60 | 0.25 | 0.47 |
| 116 | 7.70 | Cl 95% | 0.73 | 0.43 | 0.20 | 0.45 |
| 117 | 7.74 | Cl 88% | 0.35 | 0.46 | 0.19 | 0.33 |
| 118 | 7.75 | Cl 93% | 0.35 | 0.46 | 0.19 | 0.33 |
| 119 | 7.81 | Cl 96% | 0.84 | 0.29 | 0.15 | 0.42 |
| 120 | 7.93 | Cl 92% | 0.54 | 0.28 | 0.23 | 0.35 |
| 121 | 8.01 | Cl 96% | 0.16 | 0.35 | 0.34 | 0.28 |
| 122 | 8.02 | Cl 96% | 0.16 | 0.35 | 0.34 | 0.28 |
| 123 | 8.11 | Cl 85% | 0.17 | 0.22 | 0.15 | 0.18 |
| 124 | 8.17 | Cl 90% | 0.05 | 0.30 | 0.24 | 0.20 |
| 125 | 8.36 | Cl 95% | 0.13 | 0.21 | 0.19 | 0.18 |
| 126 | 8.39 | Cl 96% | 0.14 | 0.23 | 0.24 | 0.20 |
| 127 | 8.47 | Cl 92% | 0.11 | 0.22 | 0.22 | 0.18 |
| 128 | 8.50 | Cl 89% | 0.14 | 0.13 | 0.17 | 0.15 |
| 129 | 8.85 | Al 51% | 2.09 | 0.35 | 0.21 | 0.88 |
| 130 | 9.00 | Cl 93% | 0.21 | 0.33 | 0.22 | 0.26 |
| 131 | 9.02 | Cl 89% | 0.28 | 0.53 | 0.26 | 0.36 |
| 132 | 9.09 | Cl 64% | 1.38 | 0.45 | 0.24 | 0.69 |
| 133 | 9.18 | Cl 92% | 0.36 | 0.28 | 0.19 | 0.28 |
| 134 | 9.19 | Cl 89% | 0.51 | 0.33 | 0.24 | 0.36 |
| 135 | 9.29 | Cl 71% | 1.33 | 0.41 | 0.10 | 0.61 |
| 136 | 9.32 | Cl 98% | 0.39 | 0.14 | 0.20 | 0.24 |
| 137 | 9.35 | Cl 97% | 0.28 | 0.21 | 0.28 | 0.26 |
| 138 | 9.36 | Cl 79% | 0.79 | 0.25 | 0.20 | 0.41 |
| 139 | 9.38 | Cl 85% | 0.94 | 0.45 | 0.28 | 0.55 |
| 140 | 9.44 | Cl 92% | 0.50 | 0.36 | 0.23 | 0.36 |
| 141 | 9.44 | Cl 97% | 0.50 | 0.36 | 0.23 | 0.36 |
| 142 | 9.53 | Cl 59% | 1.90 | 0.42 | 0.17 | 0.83 |
| 143 | 9.75 | Cl 56% | 0.90 | 0.41 | 0.28 | 0.53 |
| 144 | 9.86 | Cl 50% | 0.85 | 0.46 | 0.32 | 0.54 |
| 145 | 9.88 | Cl 52% | 1.40 | 0.45 | 0.16 | 0.67 |
| 146 | 10.24 | Al 53% | 1.33 | 0.50 | 0.09 | 0.64 |
| 147 | 10.40 | Al 61% | 0.90 | 0.71 | 0.24 | 0.62 |
| 148 | 10.52 | Al 67% | 0.48 | 0.26 | 0.08 | 0.27 |
| 149 | 10.58 | Al 58% | 0.69 | 0.53 | 0.27 | 0.50 |
| 150 | 10.68 | Al 66% | 0.52 | 0.25 | 0.01 | 0.26 |
| 151 | 10.76 | Al 63% | 0.48 | 0.60 | 0.33 | 0.47 |
| 152 | 10.81 | Al 60% | 0.72 | 0.48 | 0.26 | 0.49 |
| 153 | 11.26 | Al 66% | 0.35 | 0.51 | 0.27 | 0.38 |
| 154 | 11.41 | Al 64% | 0.63 | 0.41 | 0.21 | 0.42 |
| 155 | 11.51 | Al 68% | 0.37 | 0.44 | 0.28 | 0.36 |
| 156 | 11.87 | Al 69% | 0.80 | 0.30 | 0.19 | 0.43 |
| 157 | 12.13 | Al 72% | 0.55 | 0.28 | 0.15 | 0.33 |
| 158 | 12.29 | Al 70% | 0.32 | 0.58 | 0.36 | 0.42 |
| 159 | 12.37 | Al 75% | 0.77 | 0.23 | 0.07 | 0.36 |
| 160 | 12.45 | Al 74% | 0.35 | 0.42 | 0.23 | 0.34 |
| 161 | 12.57 | Al 75% | 0.18 | 0.52 | 0.27 | 0.32 |
| 162 | 12.72 | Al 76% | 0.06 | 0.65 | 0.33 | 0.35 |
| 163 | 12.79 | Al 77% | 0.47 | 0.43 | 0.19 | 0.36 |
| 164 | 12.84 | Al 76% | 0.40 | 0.43 | 0.23 | 0.35 |
| 165 | 13.19 | Al 78% | 0.37 | 0.41 | 0.29 | 0.36 |
| 166 | 13.26 | Al 79% | 0.56 | 0.43 | 0.25 | 0.41 |
| 167 | 13.44 | Al 75% | 0.50 | 0.38 | 0.16 | 0.35 |
| 168 | 13.77 | Al 77% | 0.60 | 0.35 | 0.09 | 0.35 |

Over the whole mesh, with the branches numbered by frequency at each wave vector:

| Branch | Range (THz) | Mean γ | Its standard deviation | Heat capacity at 300 K (k) | Mostly |
| --- | --- | --- | --- | --- | --- |
| 1 | 0.21i to 0.72 | 0.60 | 3.23 | 0.951 | Cl 50% |
| 2 | 0.16 to 0.79 | 0.74 | 1.14 | 0.999 | Bi 48% |
| 3 | 0.29 to 0.82 | 0.95 | 0.87 | 0.999 | Bi 51% |
| 4 | 0.58 to 0.89 | 1.11 | 0.84 | 0.999 | Bi 53% |
| 5 | 0.72 to 0.94 | 0.84 | 0.71 | 0.998 | Bi 55% |
| 6 | 0.85 to 1.00 | 0.85 | 0.60 | 0.998 | Bi 58% |
| 7 | 0.91 to 1.05 | 0.92 | 0.46 | 0.998 | Bi 58% |
| 8 | 0.96 to 1.14 | 0.95 | 0.42 | 0.998 | Bi 47% |
| 9 | 1.03 to 1.28 | 0.97 | 0.49 | 0.997 | Cl 57% |
| 10 | 1.13 to 1.32 | 1.11 | 0.38 | 0.997 | Cl 57% |
| 11 | 1.19 to 1.47 | 1.31 | 0.53 | 0.996 | Cl 70% |
| 12 | 1.29 to 1.57 | 1.33 | 0.54 | 0.996 | Cl 74% |
| 13 | 1.37 to 1.62 | 1.21 | 0.49 | 0.995 | Cl 74% |
| 14 | 1.50 to 1.68 | 1.12 | 0.42 | 0.995 | Cl 74% |
| 15 | 1.56 to 1.74 | 1.03 | 0.42 | 0.994 | Cl 75% |
| 16 | 1.66 to 1.79 | 1.07 | 0.40 | 0.994 | Cl 73% |
| 17 | 1.71 to 1.91 | 1.06 | 0.36 | 0.993 | Cl 74% |
| 18 | 1.80 to 1.98 | 1.21 | 0.37 | 0.993 | Cl 73% |
| 19 | 1.86 to 2.05 | 1.23 | 0.26 | 0.992 | Cl 74% |
| 20 | 1.94 to 2.10 | 1.04 | 0.33 | 0.991 | Cl 73% |
| 21 | 2.01 to 2.16 | 0.91 | 0.23 | 0.991 | Cl 68% |
| 22 | 2.05 to 2.20 | 0.89 | 0.25 | 0.990 | Cl 71% |
| 23 | 2.13 to 2.26 | 0.91 | 0.27 | 0.990 | Cl 68% |
| 24 | 2.20 to 2.30 | 0.90 | 0.25 | 0.989 | Cl 67% |
| 25 | 2.26 to 2.41 | 1.00 | 0.21 | 0.988 | Cl 68% |
| 26 | 2.35 to 2.49 | 1.00 | 0.21 | 0.988 | Cl 66% |
| 27 | 2.46 to 2.60 | 0.99 | 0.14 | 0.986 | Cl 81% |
| 28 | 2.57 to 2.68 | 1.12 | 0.17 | 0.985 | Cl 82% |
| 29 | 2.62 to 2.74 | 1.23 | 0.19 | 0.985 | Cl 82% |
| 30 | 2.65 to 2.79 | 1.20 | 0.18 | 0.984 | Cl 83% |
| 31 | 2.69 to 2.83 | 1.13 | 0.20 | 0.984 | Cl 82% |
| 32 | 2.73 to 2.91 | 1.00 | 0.19 | 0.983 | Cl 81% |
| 33 | 2.84 to 2.98 | 1.10 | 0.17 | 0.982 | Cl 82% |
| 34 | 2.93 to 3.03 | 1.00 | 0.13 | 0.981 | Cl 82% |
| 35 | 2.98 to 3.07 | 1.07 | 0.13 | 0.981 | Cl 85% |
| 36 | 3.02 to 3.12 | 1.03 | 0.17 | 0.980 | Cl 86% |
| 37 | 3.08 to 3.18 | 1.03 | 0.14 | 0.979 | Cl 88% |
| 38 | 3.13 to 3.25 | 1.01 | 0.15 | 0.979 | Cl 87% |
| 39 | 3.17 to 3.29 | 1.05 | 0.16 | 0.978 | Cl 88% |
| 40 | 3.24 to 3.35 | 1.04 | 0.15 | 0.977 | Cl 89% |
| 41 | 3.28 to 3.41 | 1.06 | 0.11 | 0.977 | Cl 88% |
| 42 | 3.33 to 3.48 | 1.07 | 0.12 | 0.976 | Cl 88% |
| 43 | 3.41 to 3.52 | 0.96 | 0.09 | 0.975 | Cl 87% |
| 44 | 3.45 to 3.55 | 0.94 | 0.09 | 0.974 | Cl 88% |
| 45 | 3.51 to 3.62 | 0.90 | 0.09 | 0.973 | Cl 87% |
| 46 | 3.58 to 3.68 | 0.95 | 0.08 | 0.972 | Cl 86% |
| 47 | 3.66 to 3.75 | 0.92 | 0.06 | 0.971 | Cl 87% |
| 48 | 3.71 to 3.81 | 0.90 | 0.08 | 0.970 | Cl 86% |
| 49 | 3.75 to 3.88 | 0.96 | 0.07 | 0.970 | Cl 86% |
| 50 | 3.82 to 3.90 | 0.96 | 0.09 | 0.969 | Cl 88% |
| 51 | 3.87 to 3.95 | 0.95 | 0.07 | 0.968 | Cl 88% |
| 52 | 3.90 to 3.98 | 0.94 | 0.07 | 0.968 | Cl 88% |
| 53 | 3.96 to 4.02 | 0.95 | 0.07 | 0.967 | Cl 89% |
| 54 | 3.99 to 4.08 | 0.93 | 0.07 | 0.966 | Cl 89% |
| 55 | 4.01 to 4.15 | 0.86 | 0.06 | 0.965 | Cl 85% |
| 56 | 4.09 to 4.19 | 0.87 | 0.07 | 0.964 | Cl 85% |
| 57 | 4.17 to 4.24 | 0.87 | 0.06 | 0.963 | Cl 87% |
| 58 | 4.22 to 4.31 | 0.86 | 0.07 | 0.962 | Cl 88% |
| 59 | 4.29 to 4.41 | 0.90 | 0.08 | 0.961 | Cl 87% |
| 60 | 4.35 to 4.46 | 0.85 | 0.06 | 0.960 | Cl 89% |
| 61 | 4.39 to 4.49 | 0.85 | 0.07 | 0.959 | Cl 90% |
| 62 | 4.46 to 4.52 | 0.85 | 0.05 | 0.958 | Cl 90% |
| 63 | 4.48 to 4.60 | 0.79 | 0.08 | 0.957 | Cl 89% |
| 64 | 4.54 to 4.68 | 0.77 | 0.13 | 0.956 | Cl 87% |
| 65 | 4.59 to 4.70 | 0.74 | 0.14 | 0.955 | Cl 84% |
| 66 | 4.66 to 4.82 | 0.77 | 0.15 | 0.954 | Cl 86% |
| 67 | 4.77 to 4.86 | 0.77 | 0.11 | 0.952 | Cl 88% |
| 68 | 4.83 to 4.94 | 0.76 | 0.11 | 0.950 | Cl 90% |
| 69 | 4.91 to 5.07 | 0.72 | 0.08 | 0.949 | Cl 87% |
| 70 | 4.99 to 5.11 | 0.76 | 0.19 | 0.947 | Cl 92% |
| 71 | 5.01 to 5.23 | 0.68 | 0.13 | 0.947 | Cl 88% |
| 72 | 5.18 to 5.33 | 0.61 | 0.06 | 0.943 | Cl 83% |
| 73 | 5.32 to 5.43 | 0.59 | 0.05 | 0.941 | Cl 85% |
| 74 | 5.40 to 5.49 | 0.55 | 0.08 | 0.939 | Cl 85% |
| 75 | 5.48 to 5.57 | 0.57 | 0.09 | 0.937 | Cl 87% |
| 76 | 5.54 to 5.64 | 0.59 | 0.06 | 0.936 | Cl 88% |
| 77 | 5.60 to 5.68 | 0.61 | 0.05 | 0.935 | Cl 87% |
| 78 | 5.66 to 5.74 | 0.59 | 0.09 | 0.933 | Cl 86% |
| 79 | 5.70 to 5.78 | 0.61 | 0.09 | 0.932 | Cl 87% |
| 80 | 5.75 to 5.82 | 0.62 | 0.10 | 0.931 | Cl 89% |
| 81 | 5.79 to 5.87 | 0.63 | 0.08 | 0.931 | Cl 90% |
| 82 | 5.82 to 5.90 | 0.64 | 0.08 | 0.930 | Cl 89% |
| 83 | 5.86 to 5.96 | 0.70 | 0.07 | 0.929 | Cl 90% |
| 84 | 5.89 to 5.99 | 0.72 | 0.07 | 0.928 | Cl 92% |
| 85 | 5.94 to 6.01 | 0.74 | 0.05 | 0.927 | Cl 93% |
| 86 | 5.98 to 6.06 | 0.70 | 0.06 | 0.926 | Cl 91% |
| 87 | 6.02 to 6.07 | 0.69 | 0.08 | 0.925 | Cl 90% |
| 88 | 6.06 to 6.13 | 0.69 | 0.08 | 0.924 | Cl 90% |
| 89 | 6.10 to 6.17 | 0.69 | 0.06 | 0.923 | Cl 92% |
| 90 | 6.13 to 6.21 | 0.69 | 0.08 | 0.923 | Cl 91% |
| 91 | 6.16 to 6.25 | 0.68 | 0.07 | 0.922 | Cl 91% |
| 92 | 6.21 to 6.38 | 0.60 | 0.06 | 0.919 | Cl 87% |
| 93 | 6.35 to 6.53 | 0.51 | 0.04 | 0.917 | Cl 84% |
| 94 | 6.37 to 6.57 | 0.52 | 0.03 | 0.915 | Cl 85% |
| 95 | 6.55 to 6.67 | 0.56 | 0.05 | 0.912 | Cl 85% |
| 96 | 6.61 to 6.71 | 0.53 | 0.07 | 0.911 | Cl 84% |
| 97 | 6.66 to 6.76 | 0.48 | 0.05 | 0.909 | Cl 86% |
| 98 | 6.71 to 6.81 | 0.45 | 0.07 | 0.908 | Cl 86% |
| 99 | 6.74 to 6.85 | 0.45 | 0.07 | 0.907 | Cl 86% |
| 100 | 6.81 to 6.90 | 0.52 | 0.07 | 0.905 | Cl 86% |
| 101 | 6.84 to 6.94 | 0.50 | 0.08 | 0.904 | Cl 85% |
| 102 | 6.89 to 6.97 | 0.51 | 0.09 | 0.903 | Cl 85% |
| 103 | 6.94 to 7.02 | 0.55 | 0.07 | 0.902 | Cl 88% |
| 104 | 6.98 to 7.07 | 0.54 | 0.06 | 0.901 | Cl 89% |
| 105 | 7.03 to 7.13 | 0.54 | 0.08 | 0.900 | Cl 89% |
| 106 | 7.07 to 7.19 | 0.51 | 0.08 | 0.898 | Cl 92% |
| 107 | 7.12 to 7.26 | 0.39 | 0.11 | 0.897 | Cl 89% |
| 108 | 7.18 to 7.30 | 0.43 | 0.09 | 0.895 | Cl 90% |
| 109 | 7.22 to 7.40 | 0.42 | 0.08 | 0.894 | Cl 89% |
| 110 | 7.32 to 7.45 | 0.42 | 0.08 | 0.892 | Cl 91% |
| 111 | 7.37 to 7.49 | 0.50 | 0.07 | 0.890 | Cl 94% |
| 112 | 7.41 to 7.57 | 0.49 | 0.04 | 0.889 | Cl 94% |
| 113 | 7.52 to 7.62 | 0.43 | 0.07 | 0.886 | Cl 92% |
| 114 | 7.57 to 7.67 | 0.43 | 0.07 | 0.885 | Cl 91% |
| 115 | 7.60 to 7.71 | 0.47 | 0.06 | 0.884 | Cl 94% |
| 116 | 7.66 to 7.81 | 0.42 | 0.05 | 0.882 | Cl 93% |
| 117 | 7.71 to 7.86 | 0.43 | 0.06 | 0.880 | Cl 92% |
| 118 | 7.75 to 7.89 | 0.38 | 0.06 | 0.879 | Cl 92% |
| 119 | 7.80 to 7.93 | 0.36 | 0.05 | 0.878 | Cl 92% |
| 120 | 7.91 to 7.96 | 0.32 | 0.05 | 0.876 | Cl 92% |
| 121 | 7.94 to 8.01 | 0.32 | 0.11 | 0.875 | Cl 94% |
| 122 | 8.00 to 8.05 | 0.20 | 0.09 | 0.873 | Cl 94% |
| 123 | 8.04 to 8.12 | 0.22 | 0.05 | 0.872 | Cl 92% |
| 124 | 8.15 to 8.20 | 0.25 | 0.03 | 0.869 | Cl 90% |
| 125 | 8.20 to 8.38 | 0.23 | 0.05 | 0.865 | Cl 92% |
| 126 | 8.26 to 8.41 | 0.23 | 0.04 | 0.864 | Cl 93% |
| 127 | 8.36 to 8.46 | 0.17 | 0.03 | 0.862 | Cl 93% |
| 128 | 8.38 to 8.51 | 0.16 | 0.02 | 0.861 | Cl 90% |
| 129 | 8.85 to 9.00 | 0.61 | 0.24 | 0.846 | Cl 71% |
| 130 | 8.99 to 9.03 | 0.33 | 0.06 | 0.843 | Cl 91% |
| 131 | 9.02 to 9.13 | 0.49 | 0.19 | 0.842 | Cl 79% |
| 132 | 9.08 to 9.16 | 0.72 | 0.02 | 0.840 | Cl 64% |
| 133 | 9.16 to 9.20 | 0.31 | 0.02 | 0.838 | Cl 92% |
| 134 | 9.18 to 9.22 | 0.32 | 0.03 | 0.837 | Cl 92% |
| 135 | 9.30 to 9.33 | 0.29 | 0.08 | 0.834 | Cl 95% |
| 136 | 9.32 to 9.34 | 0.27 | 0.02 | 0.833 | Cl 97% |
| 137 | 9.34 to 9.38 | 0.29 | 0.02 | 0.832 | Cl 96% |
| 138 | 9.36 to 9.39 | 0.38 | 0.03 | 0.832 | Cl 95% |
| 139 | 9.39 to 9.45 | 0.44 | 0.09 | 0.830 | Cl 88% |
| 140 | 9.44 to 9.46 | 0.39 | 0.02 | 0.830 | Cl 94% |
| 141 | 9.45 to 9.66 | 0.69 | 0.13 | 0.826 | Cl 64% |
| 142 | 9.51 to 9.74 | 0.76 | 0.05 | 0.824 | Cl 56% |
| 143 | 9.75 to 9.87 | 0.57 | 0.02 | 0.818 | Cl 53% |
| 144 | 9.81 to 9.90 | 0.58 | 0.02 | 0.816 | Cl 52% |
| 145 | 9.87 to 10.25 | 0.59 | 0.03 | 0.809 | Al 54% |
| 146 | 10.20 to 10.34 | 0.59 | 0.05 | 0.802 | Al 55% |
| 147 | 10.37 to 10.52 | 0.54 | 0.08 | 0.797 | Al 60% |
| 148 | 10.45 to 10.62 | 0.35 | 0.06 | 0.793 | Al 64% |
| 149 | 10.57 to 10.84 | 0.34 | 0.06 | 0.789 | Al 65% |
| 150 | 10.63 to 10.93 | 0.44 | 0.07 | 0.786 | Al 63% |
| 151 | 10.76 to 11.05 | 0.48 | 0.03 | 0.781 | Al 63% |
| 152 | 10.81 to 11.18 | 0.41 | 0.04 | 0.776 | Al 65% |
| 153 | 11.20 to 11.57 | 0.39 | 0.02 | 0.766 | Al 65% |
| 154 | 11.41 to 11.62 | 0.41 | 0.03 | 0.759 | Al 67% |
| 155 | 11.49 to 11.78 | 0.41 | 0.03 | 0.754 | Al 68% |
| 156 | 11.75 to 12.01 | 0.40 | 0.05 | 0.747 | Al 69% |
| 157 | 12.00 to 12.26 | 0.38 | 0.03 | 0.738 | Al 72% |
| 158 | 12.11 to 12.40 | 0.38 | 0.03 | 0.732 | Al 73% |
| 159 | 12.33 to 12.55 | 0.36 | 0.03 | 0.727 | Al 73% |
| 160 | 12.43 to 12.64 | 0.34 | 0.03 | 0.723 | Al 74% |
| 161 | 12.56 to 12.78 | 0.33 | 0.02 | 0.719 | Al 75% |
| 162 | 12.65 to 12.87 | 0.34 | 0.02 | 0.715 | Al 76% |
| 163 | 12.74 to 13.00 | 0.35 | 0.03 | 0.711 | Al 76% |
| 164 | 12.82 to 13.06 | 0.36 | 0.04 | 0.707 | Al 77% |
| 165 | 12.97 to 13.19 | 0.37 | 0.02 | 0.703 | Al 77% |
| 166 | 13.07 to 13.27 | 0.40 | 0.03 | 0.699 | Al 78% |
| 167 | 13.16 to 13.50 | 0.35 | 0.03 | 0.695 | Al 77% |
| 168 | 13.44 to 14.56 | 0.35 | 0.01 | 0.671 | Al 76% |

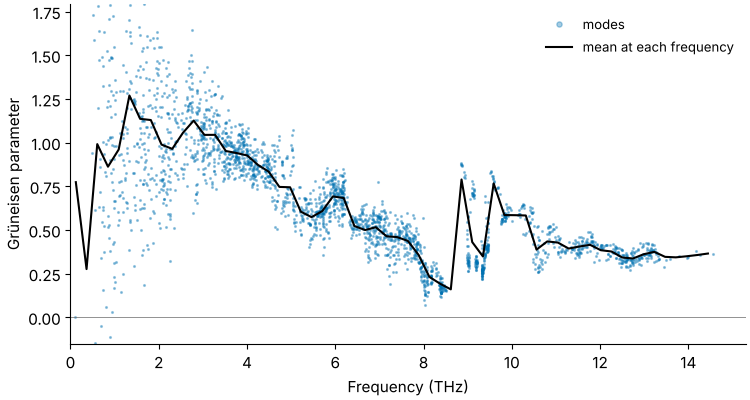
The volume Grüneisen parameters of 2,500 modes of S458 picked at random from the mesh, of which 26 lie outside the plot. A positive one softens as the crystal swells. Modes with a negative one hold 0.6% of the heat capacity at 300 K.

#### Expansion to first order

Warming at a fixed cell builds up a thermal pressure, positive in compression, whose slope with temperature is Σ c·γᵢ/V over the modes, where c is a mode's heat capacity. Letting the cell yield turns that into α = S·Σ c·γ/V. At 300 K, Cv = 2.7179 k per atom and V = 24.697 Å³ per atom, so Cv/V = 1.5194 MPa/K.

| Direction | γ, weighted by heat capacity | Thermal pressure's slope (MPa/K) | α (10⁻⁶/K) |
| --- | --- | --- | --- |
| xx | 0.638 | 0.970 | 5.10 |
| yy | 0.732 | 1.112 | −26.21 |
| zz | 0.724 | 1.101 | 88.43 |
| yz | 0.118 | 0.180 | 52.61 |
| xz | −0.023 | −0.035 | −18.10 |
| xy | 0.092 | 0.140 | 24.49 |

The first three add up to a volume coefficient of 67.3×10⁻⁶/K, and the shears are engineering strains. The tensor's principal values are −36.6, 9.3, 94.6×10⁻⁶/K. Zero-point motion alone swells the static cell by 0.69% in volume. The heat capacity at constant pressure adds T·V·α·C·α, which is 0.0465 k per atom at 300 K.

| T (K) | γ = αBV/Cv | α along a (10⁻⁶/K) | along b | along c | α volume | Volume over the static one (%) | Cp (J/(K mol of atoms)) |
| --- | --- | --- | --- | --- | --- | --- | --- |
| 30 | 1.425 | −6.34 | −25.63 | 16.97 | 20.86 | 0.717 | 3.194 |
| 40 | 1.269 | −6.04 | −27.57 | 21.46 | 27.75 | 0.741 | 4.777 |
| 50 | 1.145 | −5.27 | −28.20 | 24.75 | 33.53 | 0.772 | 6.400 |
| 75 | 0.942 | −2.88 | −27.95 | 29.94 | 44.27 | 0.870 | 10.281 |
| 100 | 0.831 | −0.77 | −27.34 | 32.89 | 51.38 | 0.991 | 13.538 |
| 125 | 0.767 | 0.86 | −26.95 | 34.70 | 56.20 | 1.125 | 16.071 |
| 150 | 0.727 | 2.06 | −26.76 | 35.87 | 59.55 | 1.270 | 17.986 |
| 200 | 0.683 | 3.61 | −26.65 | 37.22 | 63.67 | 1.579 | 20.524 |
| 250 | 0.661 | 4.50 | −26.66 | 37.92 | 65.95 | 1.904 | 22.030 |
| 300 | 0.648 | 5.04 | −26.70 | 38.33 | 67.32 | 2.237 | 22.985 |
| 350 | 0.641 | 5.39 | −26.74 | 38.58 | 68.19 | 2.576 | 23.630 |

Under 30 K the mesh is too coarse for the few modes that count. By 400 K the strain from warming has passed 1.7% in the mean or 3% in one direction, and a theory of first order gives no value.

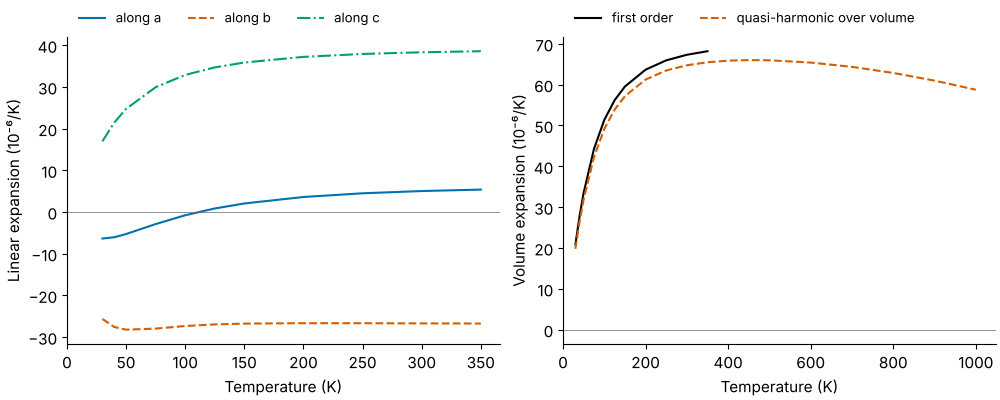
The coefficients of thermal expansion of S458, along the conventional cell's axes to first order (left) and of its volume (right). The first-order curves end before the strain from warming passes 1.7% in the mean or 3% in one direction. The quasi-harmonic curve ends where its least free energy leaves the volumes in the fit, or at 1,000 K.

#### The quasi-harmonic approximation over volume

At each of these volumes the cell's shape and the atoms were relaxed in the static potential, and the phonons were calculated again. Energies are in meV per atom, the static one being measured from the static minimum.

| Change (%) | Volume (Å³/atom) | Static energy | Static pressure (GPa) | Lowest mode (THz) | Mean (THz) | Phonons' free energy at 0 K | 300 K | 600 K | 900 K | In the fit |
| --- | --- | --- | --- | --- | --- | --- | --- | --- | --- | --- |
| −3.5 | 23.833 | 1.41 | 0.496 | 0.07i | 6.249 | 38.77 | −11.12 | −135.82 | −299.77 | no |
| −2.0 | 24.203 | 0.49 | 0.326 | 0.18i | 6.209 | 38.52 | −11.82 | −137.17 | −301.78 | yes |
| −1.0 | 24.450 | 0.12 | 0.155 | 0.20i | 6.182 | 38.35 | −12.30 | −138.08 | −303.13 | yes |
| 0.0 | 24.697 | 0.00 | 0.000 | 0.21i | 6.156 | 38.19 | −12.78 | −139.01 | −304.50 | yes |
| 1.0 | 24.944 | 0.11 | −0.138 | 0.24i | 6.132 | 38.04 | −13.26 | −139.93 | −305.88 | yes |
| 2.0 | 25.191 | 0.42 | −0.260 | 0.24i | 6.110 | 37.90 | −13.73 | −140.83 | −307.22 | yes |
| 3.5 | 25.562 | 1.20 | −0.414 | 0.26i | 6.081 | 37.72 | −14.38 | −142.08 | −309.07 | yes |
| 5.0 | 25.932 | 2.31 | −0.534 | 0.27i | 6.058 | 37.58 | −14.94 | −143.17 | −310.69 | yes |
| 7.0 | 26.426 | 4.14 | −0.644 | 0.28i | 6.035 | 37.44 | −15.55 | −144.35 | −312.45 | yes |
| 9.5 | 27.043 | 6.75 | −0.697 | 0.30i | 6.023 | 37.37 | −16.00 | −145.20 | −313.69 | no |

Modes that are imaginary or under 0.1 THz are left out of the sums, and take their entropy with them. So the fit uses the longest run of volumes round the static one in which a real lowest mode keeps a third of its frequency, the share that is left out changes by under 0.05%, the cell relaxed, and the results lie on smooth curves.

The static energy is fitted by a third-order Birch–Murnaghan curve, which gives the calculated pressures within 0.01 GPa, and the phonons' free energy by a parabola, which misses it at 300 K by at most 0.032 meV per atom. Their sum F is least at the equilibrium volume. There B = V·∂²F/∂V², α = (∂s/∂V)/B with s the entropy, and Cp = Cv + T·V·B·α².

| T (K) | Volume (Å³/atom) | B (GPa) | α volume (10⁻⁶/K) | The same to first order | Cp (J/(K mol of atoms)) |
| --- | --- | --- | --- | --- | --- |
| 0 | 24.8600 | 14.5 | 0.0 | 0.0 | 0.000 |
| 50 | 24.8789 | 14.3 | 31.9 | 33.5 | 6.430 |
| 75 | 24.9022 | 14.2 | 42.3 | 44.3 | 10.305 |
| 100 | 24.9311 | 14.1 | 49.2 | 51.4 | 13.552 |
| 125 | 24.9633 | 13.9 | 53.9 | 56.2 | 16.072 |
| 150 | 24.9978 | 13.8 | 57.2 | 59.5 | 17.973 |
| 200 | 25.0723 | 13.5 | 61.2 | 63.7 | 20.479 |
| 250 | 25.1506 | 13.2 | 63.5 | 65.9 | 21.951 |
| 300 | 25.2312 | 13.0 | 64.7 | 67.3 | 22.871 |
| 350 | 25.3140 | 12.7 | 65.5 | 68.2 | 23.481 |
| 400 | 25.3973 | 12.5 | 65.9 | none | 23.907 |
| 450 | 25.4812 | 12.3 | 66.0 | none | 24.217 |
| 500 | 25.5651 | 12.1 | 66.0 | none | 24.450 |
| 600 | 25.7335 | 11.7 | 65.4 | none | 24.776 |
| 700 | 25.9013 | 11.4 | 64.4 | none | 24.987 |
| 800 | 26.0669 | 11.1 | 62.9 | none | 25.130 |
| 900 | 26.2286 | 10.9 | 61.0 | none | 25.228 |
| 1000 | 26.3865 | 10.8 | 58.8 | none | 25.294 |

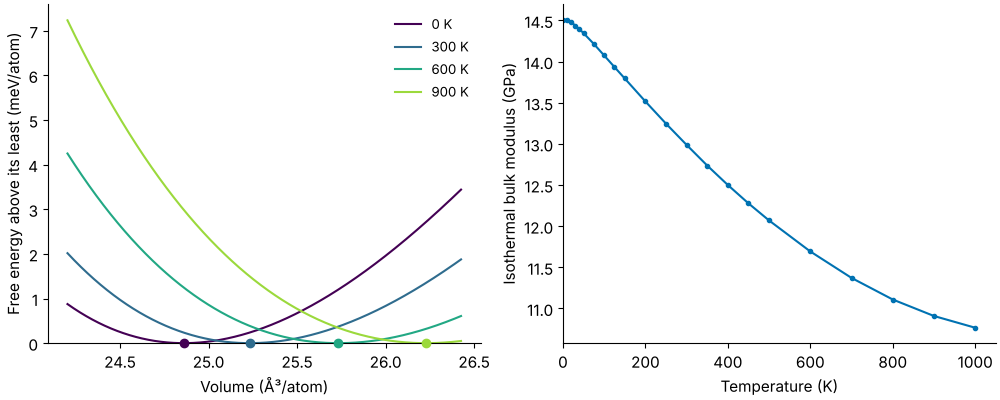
The fitted quasi-harmonic free energy of S458 against volume, each curve measured from its own lowest value, with a dot on each minimum that lies inside the range (left). The bulk modulus is the curvature at the minimum (right).

#### Error bars

The first-order calculation was repeated with a supercell of 728 atoms, a mesh of 6×4×4 and strains of ±1.0%. Its lowest mode is 0.22i THz. At 300 K the two runs give the following.

| Run | α along a (10⁻⁶/K) | along b | along c | α volume | γ = αBV/Cv | Static B (GPa) | Cp (J/(K mol of atoms)) | Entropy (J/(K mol of atoms)) |
| --- | --- | --- | --- | --- | --- | --- | --- | --- |
| Main | 5.04 | −26.70 | 38.33 | 67.32 | 0.65 | 14.64 | 22.98 | 31.57 |
| Repeated | 4.99 | −34.12 | 38.51 | 66.92 | 0.65 | 14.65 | 23.01 | 31.58 |

The fit over volume was repeated without an outer volume.

| Fit | B (GPa) | α volume (10⁻⁶/K) |
| --- | --- | --- |
| All volumes | 12.99 | 64.74 |
| Without the smallest | 13.27 | 64.26 |
| Without the largest | 12.55 | 68.26 |

The potential was tested against r²SCAN+rVV10 in a cell of 56 atoms of S458, at rest and with every atom moved at random by about 0.06 Å along each axis, one way and then the opposite way. The part of the forces that changes sign is harmonic, and the part that keeps its sign is anharmonic.

| Part | DFT's rms force (eV/Å) | The potential's over DFT's, by least squares | Rms miss |
| --- | --- | --- | --- |
| Harmonic | 0.5343 | 1.00 | 4% |
| Anharmonic | 0.1249 | 1.00 | 3% |

Scaling each set of constants to match DFT gives a further row. The expansion goes as the cubic constants over the square of the harmonic ones, γ as their plain ratio, B as the harmonic ones, and the entropy as −1.5R times their logarithm.

| Value | Source | Arithmetic | Change |
| --- | --- | --- | --- |
| Volume expansion, first order (10⁻⁶/K) | supercell, mesh and strain | 66.92 − 67.32 | −0.40 |
| Volume expansion, first order (10⁻⁶/K) | the two theories | 64.74 − 67.32 | −2.58 |
| Volume expansion, first order (10⁻⁶/K) | the potential against DFT | 67.32 × (1.00²/1.00 − 1) | 0.00 |
| Volume expansion, quasi-harmonic over volume (10⁻⁶/K) | the two theories | 67.32 − 64.74 | 2.58 |
| Volume expansion, quasi-harmonic over volume (10⁻⁶/K) | the fit's range | 68.26 − 64.74 | 3.52 |
| Volume expansion, quasi-harmonic over volume (10⁻⁶/K) | the potential against DFT | 64.74 × (1.00²/1.00 − 1) | 0.00 |
| Grüneisen parameter, αBV/Cv | supercell, mesh and strain | 0.65 − 0.65 | 0.00 |
| Grüneisen parameter, αBV/Cv | the two theories | −2.58 × 0.0096, which is BV/Cv in 10⁶ K | −0.02 |
| Grüneisen parameter, αBV/Cv | the potential against DFT | 0.65 × (1.00/1.00 − 1) | 0.00 |
| Cp (J/(K mol of atoms)) | supercell, mesh and strain | 23.01 − 22.98 | 0.03 |
| Cp (J/(K mol of atoms)) | the expansion's bar | 2 × 2.61/140.55 × 0.39, which is Cp − Cv; 140.55 is the sum of the principal expansions without their signs | 0.01 |
| Vibrational entropy (J/(K mol of atoms)) | supercell, mesh and strain | 31.58 − 31.57 | 0.01 |
| Vibrational entropy (J/(K mol of atoms)) | the potential against DFT | 1.5R × ln 1.00 | 0.00 |
| Static bulk modulus (GPa) | supercell, mesh and strain | 14.65 − 14.64 | 0.01 |
| Static bulk modulus (GPa) | the potential against DFT | 14.64 × (1/1.00 − 1) | 0.00 |
| Bulk modulus, quasi-harmonic over volume (GPa) | the fit's range | 12.55 − 12.99 | −0.44 |
| Bulk modulus, quasi-harmonic over volume (GPa) | the potential against DFT | 12.99 × (1/1.00 − 1) | 0.00 |

A value's bar is the root of the sum of the squares of its changes, and at least one in the last place that is printed.

### The polymorph's values

| At 300 K | Value | Error bar | The bar covers |
| --- | --- | --- | --- |
| Volume expansion, first order (10⁻⁶/K) | 67.3 | ±2.6 | supercell, mesh and strain; the two theories; the potential against DFT |
| Volume expansion, quasi-harmonic over volume (10⁻⁶/K) | 64.7 | ±4.4 | the two theories; the fit's range; the potential against DFT |
| Grüneisen parameter, αBV/Cv | 0.65 | ±0.02 | supercell, mesh and strain; the two theories; the potential against DFT |
| Cp (J/(K mol of atoms)) | 22.98 | ±0.03 | supercell, mesh and strain; the expansion's bar |
| Vibrational entropy (J/(K mol of atoms)) | 31.57 | ±0.01 | supercell, mesh and strain; the potential against DFT |
| Static bulk modulus (GPa) | 14.6 | ±0.1 | supercell, mesh and strain; the potential against DFT |
| Bulk modulus, quasi-harmonic over volume (GPa) | 13.0 | ±0.4 | the fit's range; the potential against DFT |
| Cp (J/(g K)) | 0.496 | ±0.001 | supercell, mesh and strain; the expansion's bar |
| Debye temperature of the hot limit, from the mean square frequency (K) | 435 | not calculated | nothing |

The linear expansion of S458 at 300 K, to first order and in 10⁻⁶/K, is:

| Run | Along a | Along b | Along c | Least principal value | Middle | Greatest |
| --- | --- | --- | --- | --- | --- | --- |
| Main | 5.0 | −26.7 | 38.3 | −36.6 | 9.3 | 94.6 |
| Repeated with other settings | 5.0 | −34.1 | 38.5 | −46.4 | 9.9 | 103.4 |

As a test, six supercells were drawn from the harmonic phonons' own distribution of displacements, with zero-point motion. This is the rms force that the harmonic constants miss in them, as a share of the whole, at the first of 100, 300 and 600 K where it passes 40%. The test's supercell is smaller than the phonons', and has harmonic constants of its own. A large share need not shift an element's mean frequency much.

| T (K) | All atoms of S458 | Al | Cl | Bi |
| --- | --- | --- | --- | --- |
| 300 | 31% | 28% | 31% | 41% |
| 600 | 42% | 40% | 42% | 50% |

No bar covers anharmonicity beyond the quasi-harmonic level or the functional's error. The test against DFT enters only as overall ratios of the forces in a fixed cell, and strains nothing, so the potential's error can be far over these bars, most of all in the bulk modulus. With the force constants interpolated between the supercell's own wave vectors, S458 has imaginary modes down to 0.27i THz, which are left out of any sum that meets them. At q = (−1/5, 1/5, 0) in the conventional cell's reciprocal axes, interpolation gives 0.27i THz, and a supercell that holds that wave vector gives 0.29 THz. So that mode is an artefact of the interpolation. In S458 42% of the rms force at 600 K isn't harmonic, so its values at that temperature and above are rough. For Bi in S458 41% of the rms force isn't harmonic at 300 K, so that element's motion is rough from there. No separate long-range electric term is added to the phonons, so the splitting of longitudinal from transverse optical modes is missing at Γ and rough near it. Values above room temperature assume that the phase survives.

## Powder patterns and thermal motion of polymorph S458

DFT here is VASP in r²SCAN+rVV10.

The phonons here are calculated in the learned interatomic potential that was used for the structure search.

A powder pattern is how a laboratory would recognise the phase. The lines' places follow from the cell by Bragg's law, λ = 2d sin θ, and their strengths from the structure factor F = Σ f·exp(−2π² g·U·g)·exp(2πi g·r), summed over the atoms. Here g is the reciprocal vector of length 1/d, r an atom's place, U its tensor of mean square displacements, and f its scattering strength. For X-rays f starts at the atomic number and falls with sin θ/λ, and for neutrons it's a fixed length, which doesn't grow with the atomic number. Both come from standard tables for neutral, natural atoms. The wavelength is set to λ = 1.5406 Å (copper Kα₁) throughout.

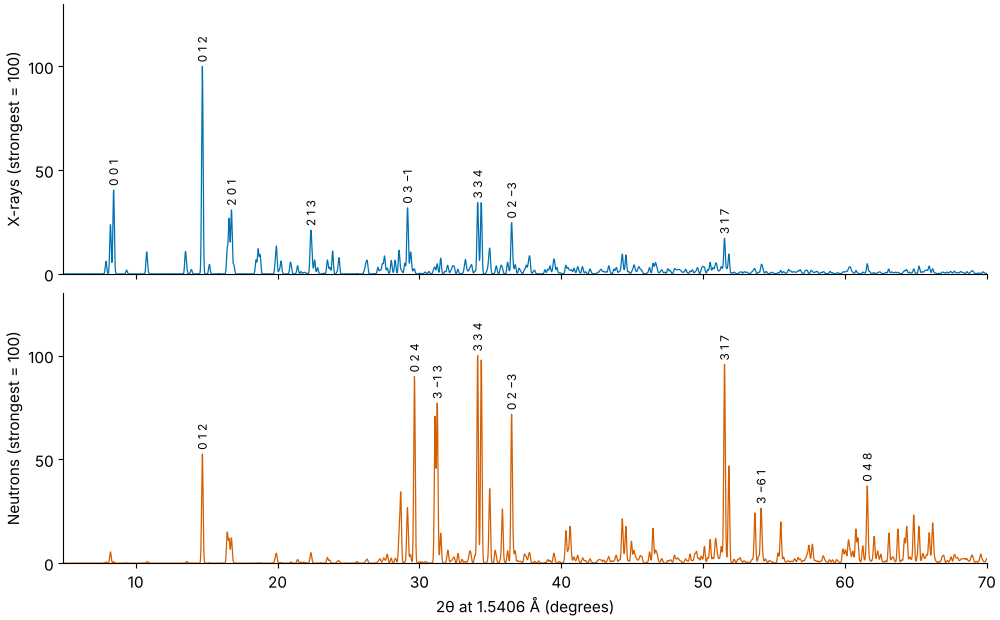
The calculated powder pattern of S458, for X-rays (top) and neutrons (bottom). Lines are given a full width of 0.12°, and some strong peaks are labelled, in the conventional cell of S458, by the reflection that adds the most at their top.

### Polymorph S458

DFT's static cell, in P-1, has a = 10.553, b = 12.968 and c = 13.006 Å, with α = 61.5°, β = 66.4° and γ = 89.9°. The thermal strain comes from the learned potential's phonons in twelve strained cells. To first order it is the elastic compliance times Σ E·γ/V, where E is a mode's energy with its zero-point part, γ its Grüneisen tensor and V the volume. At 300 K that gives 0.24%, −0.81% and 1.21% along a, b and c. The cell then has a = 10.579, b = 12.865 and c = 13.171 Å, with α = 62.8°, β = 66.2° and γ = 89.5°, which is 2.2% larger in volume. The fractional coordinates are left as DFT's.

#### Thermal motion

An atom of mass m has U = Σ E·e·e*/(m·ω²), averaged over the mesh's wave vectors and summed over the branches, where E is a mode's energy with its zero-point part and e the atom's part of its eigenvector. These come from the learned potential's harmonic phonons, on a mesh of 8×6×6. A finite mesh misses a little of the longest waves' motion. At 300 K the distinct sites have the following, in Å², with B = 8π²U for the mean.

| Element and Wyckoff letter | x | y | z | Least U | Middle | Greatest | Mean U | B |
| --- | --- | --- | --- | --- | --- | --- | --- | --- |
| Al i | 0.0542 | 0.8683 | 0.0658 | 0.0121 | 0.0161 | 0.0223 | 0.0168 | 1.33 |
| Al i | 0.3831 | 0.8669 | 0.0665 | 0.0121 | 0.0168 | 0.0230 | 0.0173 | 1.37 |
| Al i | 0.4897 | 0.6033 | 0.2025 | 0.0141 | 0.0176 | 0.0257 | 0.0192 | 1.51 |
| Al i | 0.8162 | 0.6064 | 0.1984 | 0.0139 | 0.0166 | 0.0249 | 0.0185 | 1.46 |
| Al i | 0.9017 | 0.3370 | 0.3377 | 0.0172 | 0.0185 | 0.0287 | 0.0214 | 1.69 |
| Cl i | 0.2168 | 0.7449 | 0.7336 | 0.0189 | 0.0317 | 0.0400 | 0.0302 | 2.38 |
| Cl i | 0.8184 | 0.0645 | 0.8585 | 0.0130 | 0.0191 | 0.0265 | 0.0196 | 1.55 |
| Cl i | 0.5702 | 0.7812 | 0.0005 | 0.0155 | 0.0194 | 0.0276 | 0.0208 | 1.64 |
| Cl i | 0.7997 | 0.1658 | 0.5466 | 0.0209 | 0.0301 | 0.0351 | 0.0287 | 2.27 |
| Cl i | 0.0934 | 0.0731 | 0.5863 | 0.0221 | 0.0368 | 0.0757 | 0.0449 | 3.54 |
| Cl i | 0.9364 | 0.7828 | 0.9965 | 0.0155 | 0.0184 | 0.0263 | 0.0201 | 1.58 |
| Cl i | 0.3076 | 0.4609 | 0.8796 | 0.0160 | 0.0195 | 0.0295 | 0.0217 | 1.71 |
| Cl i | 0.2559 | 0.7993 | 0.9901 | 0.0133 | 0.0189 | 0.0287 | 0.0203 | 1.60 |
| Cl i | 0.9984 | 0.5158 | 0.1353 | 0.0176 | 0.0206 | 0.0299 | 0.0227 | 1.79 |
| Cl i | 0.9072 | 0.7404 | 0.7428 | 0.0196 | 0.0258 | 0.0358 | 0.0271 | 2.14 |
| Cl i | 0.5746 | 0.8165 | 0.7211 | 0.0297 | 0.0326 | 0.0771 | 0.0465 | 3.67 |
| Cl i | 0.3766 | 0.5124 | 0.1340 | 0.0168 | 0.0308 | 0.0346 | 0.0274 | 2.16 |
| Cl i | 0.6210 | 0.6823 | 0.2680 | 0.0145 | 0.0192 | 0.0271 | 0.0203 | 1.60 |
| Cl i | 0.5620 | 0.9194 | 0.4057 | 0.0272 | 0.0357 | 0.0752 | 0.0460 | 3.64 |
| Cl i | 0.2784 | 0.5722 | 0.5992 | 0.0168 | 0.0186 | 0.0290 | 0.0215 | 1.70 |
| Cl i | 0.5007 | 0.9552 | 0.1349 | 0.0145 | 0.0168 | 0.0275 | 0.0196 | 1.55 |
| Cl i | 0.8655 | 0.9539 | 0.1340 | 0.0140 | 0.0171 | 0.0255 | 0.0189 | 1.49 |
| Cl i | 0.6077 | 0.5668 | 0.5901 | 0.0188 | 0.0218 | 0.0351 | 0.0252 | 1.99 |
| Cl i | 0.0222 | 0.4101 | 0.4159 | 0.0189 | 0.0256 | 0.0389 | 0.0278 | 2.19 |
| Cl i | 0.7000 | 0.3125 | 0.7324 | 0.0152 | 0.0179 | 0.0284 | 0.0205 | 1.62 |
| Cl i | 0.9369 | 0.6909 | 0.2682 | 0.0157 | 0.0166 | 0.0279 | 0.0201 | 1.59 |
| Bi i | 0.2384 | 0.3035 | 0.3650 | 0.0169 | 0.0200 | 0.0417 | 0.0262 | 2.07 |
| Bi i | 0.3103 | 0.9722 | 0.5152 | 0.0198 | 0.0201 | 0.0422 | 0.0274 | 2.16 |

| T (K) | Mean U of Al | Mean U of Cl | Mean U of Bi |
| --- | --- | --- | --- |
| 0 | 0.0030 | 0.0037 | 0.0018 |
| 100 | 0.0072 | 0.0096 | 0.0091 |
| 200 | 0.0128 | 0.0178 | 0.0179 |
| 300 | 0.0186 | 0.0262 | 0.0268 |
| 400 | 0.0246 | 0.0347 | 0.0357 |
| 600 | 0.0366 | 0.0518 | 0.0535 |
| 900 | 0.0546 | 0.0775 | 0.0802 |

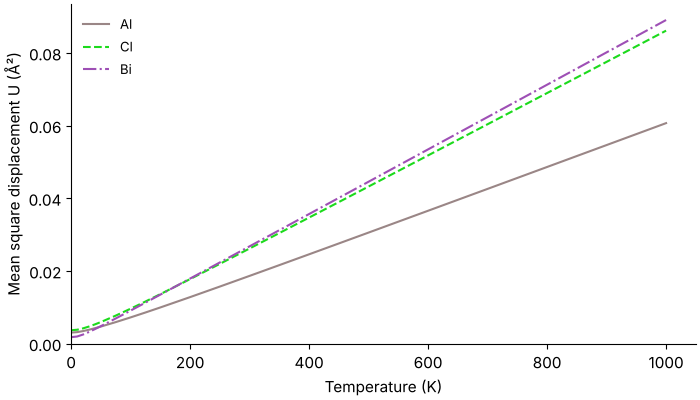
The harmonic mean square displacement along one direction in S458, averaged over directions and over each element's atoms. What remains at 0 K is zero-point motion.

#### The strongest X-ray line, worked through

For 0 1 2, d = 6.0206 Å, so 2θ = 14.70° and sin θ/λ = 0.0830 per Å. Each element's sum is over its atoms in the calculated cell of 56, and holds their phases and thermal factors.

| Element | f (electrons) | Sum, real part | Imaginary part |
| --- | --- | --- | --- |
| Al | 11.67 | 9.850 | −0.372 |
| Cl | 15.73 | 4.982 | −0.188 |
| Bi | 79.74 | 3.865 | −0.154 |

Adding f times each sum gives |F| = 501.9 electrons. The line's strength is |F|² times the number of equivalent reflections, 2, times the Lorentz and polarisation factor (1 + cos²2θ)/(sin²θ·cos θ) = 119.2. Neutrons have the same form without the factor 1 + cos²2θ.

#### Lines

From 2θ = 3.1° to 70°, 331 distinct reflections reach 1% of the strongest for X-rays or for neutrons. These are the 150 strongest. Reflections that overlap are listed apart.

| h k l | d (Å) | 2θ (°) | Equivalents | X-ray F (electrons) | X-ray strength (strongest = 100) | Neutron F (fm) | Neutron strength (strongest = 100) |
| --- | --- | --- | --- | --- | --- | --- | --- |
| 0 1 0 | 11.1694 | 7.91 | 2 | 66.3 | 6.1 | 6.7 | 0.6 |
| 0 1 1 | 10.7444 | 8.22 | 2 | 135.8 | 23.7 | 20.7 | 5.5 |
| 0 0 1 | 10.4601 | 8.45 | 2 | 182.1 | 40.4 | 7.9 | 0.7 |
| 1 1 1 | 8.2030 | 10.78 | 2 | 118.7 | 10.5 | 8.5 | 0.5 |
| 1 1 0 | 6.5484 | 13.51 | 2 | 149.4 | 10.5 | 4.7 | 0.1 |
| 0 1 2 | 6.0206 | 14.70 | 2 | 501.9 | 100.0 | 114.8 | 53.1 |
| 1 0 −1 | 5.8272 | 15.19 | 2 | 99.1 | 3.6 | 7.0 | 0.2 |
| 1 2 1 | 5.3826 | 16.46 | 2 | 189.2 | 11.3 | 67.4 | 14.7 |
| 1 −2 0 | 5.3401 | 16.59 | 2 | 290.4 | 26.2 | 59.6 | 11.3 |
| 2 0 1 | 5.2892 | 16.75 | 2 | 282.7 | 24.3 | 61.7 | 11.9 |
| 1 2 2 | 5.2820 | 16.77 | 2 | 150.5 | 6.9 | 11.0 | 0.4 |
| 0 0 2 | 5.2300 | 16.94 | 2 | 98.1 | 2.9 | 1.3 | 0.0 |
| 2 1 1 | 4.7964 | 18.48 | 2 | 163.2 | 6.6 | 1.4 | 0.0 |
| 2 1 2 | 4.7574 | 18.64 | 2 | 213.7 | 11.2 | 9.3 | 0.2 |
| 2 0 0 | 4.7237 | 18.77 | 2 | 189.3 | 8.6 | 7.3 | 0.1 |
| 1 1 −1 | 4.4695 | 19.85 | 2 | 148.5 | 4.7 | 31.9 | 2.3 |
| 1 −1 2 | 4.4520 | 19.93 | 2 | 234.9 | 11.7 | 42.0 | 3.9 |
| 1 −2 1 | 4.3816 | 20.25 | 2 | 172.8 | 6.1 | 10.9 | 0.3 |
| 1 2 3 | 4.2467 | 20.90 | 2 | 153.4 | 4.5 | 9.2 | 0.2 |
| 0 2 −1 | 4.1455 | 21.42 | 2 | 146.2 | 3.9 | 30.4 | 1.8 |
| 2 1 3 | 3.9785 | 22.33 | 2 | 252.5 | 10.7 | 41.1 | 3.0 |
| 0 2 3 | 3.9727 | 22.36 | 2 | 149.7 | 3.8 | 10.5 | 0.2 |
| −2 1 1 | 3.9687 | 22.38 | 2 | 210.4 | 7.4 | 37.5 | 2.5 |
| −1 3 1 | 3.9587 | 22.44 | 2 | 168.2 | 4.7 | 9.3 | 0.2 |
| 0 1 3 | 3.9286 | 22.62 | 2 | 203.2 | 6.8 | 3.7 | 0.0 |
| 1 0 −2 | 3.8933 | 22.82 | 2 | 136.4 | 3.0 | 2.6 | 0.0 |
| 2 2 3 | 3.7811 | 23.51 | 2 | 192.2 | 5.6 | 38.3 | 2.4 |
| 0 3 0 | 3.7231 | 23.88 | 2 | 202.7 | 6.0 | 6.1 | 0.1 |
| 2 0 −1 | 3.7225 | 23.89 | 2 | 181.9 | 4.8 | 2.7 | 0.0 |
| −1 3 2 | 3.6550 | 24.33 | 2 | 235.4 | 7.8 | 27.4 | 1.1 |
| 1 2 −1 | 3.3962 | 26.22 | 2 | 159.3 | 3.0 | 25.1 | 0.8 |
| 1 −2 2 | 3.3828 | 26.32 | 2 | 218.3 | 5.7 | 37.7 | 1.8 |
| 2 −3 0 | 3.2905 | 27.08 | 2 | 166.1 | 3.1 | 20.4 | 0.5 |
| 3 1 1 | 3.2533 | 27.39 | 2 | 160.6 | 2.8 | 17.7 | 0.4 |
| 3 −1 2 | 3.2365 | 27.54 | 2 | 160.2 | 2.8 | 17.5 | 0.4 |
| 1 −1 3 | 3.2353 | 27.55 | 2 | 193.6 | 4.1 | 12.2 | 0.2 |
| 0 4 2 | 3.2130 | 27.74 | 2 | 142.4 | 2.2 | 53.5 | 3.4 |
| 2 2 4 | 3.1826 | 28.01 | 2 | 239.9 | 6.0 | 45.8 | 2.4 |
| −2 1 2 | 3.1524 | 28.29 | 2 | 224.6 | 5.2 | 31.5 | 1.1 |
| 0 2 −2 | 3.1221 | 28.57 | 2 | 336.6 | 11.3 | 110.4 | 13.5 |
| 0 4 1 | 3.1096 | 28.69 | 2 | 1.8 | 0.0 | 174.1 | 33.4 |
| 3 2 2 | 3.0794 | 28.97 | 2 | 227.1 | 5.0 | 21.3 | 0.5 |
| 0 3 −1 | 3.0605 | 29.15 | 2 | 447.1 | 19.1 | 146.8 | 23.0 |
| 3 2 3 | 3.0592 | 29.17 | 2 | 269.6 | 7.0 | 52.0 | 2.9 |
| 3 −2 1 | 3.0555 | 29.20 | 2 | 269.1 | 6.9 | 7.1 | 0.1 |
| −1 4 1 | 3.0524 | 29.23 | 2 | 23.0 | 0.1 | 48.2 | 2.5 |
| 3 −2 0 | 3.0387 | 29.37 | 2 | 286.5 | 7.7 | 62.5 | 4.1 |
| 0 2 4 | 3.0103 | 29.65 | 2 | 142.1 | 1.9 | 296.4 | 90.8 |
| 3 1 0 | 2.8730 | 31.10 | 2 | 110.0 | 1.0 | 273.4 | 70.6 |
| 3 2 1 | 2.8590 | 31.26 | 2 | 223.4 | 4.1 | 89.1 | 7.4 |
| 3 −1 3 | 2.8590 | 31.26 | 2 | 90.2 | 0.7 | 272.2 | 69.3 |
| 3 −2 2 | 2.8375 | 31.50 | 2 | 302.7 | 7.4 | 120.0 | 13.3 |
| −3 2 1 | 2.7976 | 31.97 | 2 | 188.8 | 2.8 | 56.4 | 2.9 |
| 0 4 0 | 2.7923 | 32.03 | 2 | 167.7 | 2.2 | 71.6 | 4.6 |
| −1 4 3 | 2.7659 | 32.34 | 2 | 214.0 | 3.5 | 43.8 | 1.7 |
| 2 4 3 | 2.7568 | 32.45 | 2 | 209.2 | 3.3 | 56.9 | 2.8 |
| 3 3 3 | 2.7343 | 32.73 | 2 | 0.5 | 0.0 | 60.6 | 3.2 |
| 2 4 2 | 2.6913 | 33.26 | 2 | 254.0 | 4.7 | 24.9 | 0.5 |
| 1 −2 3 | 2.6634 | 33.62 | 2 | 171.0 | 2.1 | 67.2 | 3.7 |
| 2 3 0 | 2.6579 | 33.69 | 2 | 224.2 | 3.5 | 12.5 | 0.1 |
| 3 3 4 | 2.6267 | 34.11 | 2 | 687.5 | 32.3 | 354.5 | 100.0 |
| −2 4 2 | 2.6234 | 34.15 | 2 | 187.8 | 2.4 | 39.3 | 1.2 |
| 2 2 5 | 2.6190 | 34.21 | 2 | 205.1 | 2.9 | 20.1 | 0.3 |
| −3 3 1 | 2.6077 | 34.36 | 2 | 711.5 | 34.0 | 354.7 | 98.7 |
| 0 5 2 | 2.5648 | 34.96 | 2 | 306.5 | 6.1 | 203.4 | 31.4 |
| 4 0 3 | 2.5628 | 34.98 | 2 | 193.6 | 2.4 | 62.3 | 2.9 |
| 0 5 3 | 2.5379 | 35.34 | 2 | 98.0 | 0.6 | 88.7 | 5.9 |
| −2 1 3 | 2.5315 | 35.43 | 2 | 225.7 | 3.2 | 43.3 | 1.4 |
| 1 −1 4 | 2.5086 | 35.76 | 2 | 214.0 | 2.8 | 40.6 | 1.2 |
| 0 3 −2 | 2.5027 | 35.85 | 2 | 135.6 | 1.1 | 180.2 | 23.6 |
| 2 4 1 | 2.4782 | 36.22 | 2 | 304.4 | 5.5 | 91.9 | 6.0 |
| 0 2 −3 | 2.4598 | 36.50 | 2 | 622.3 | 22.8 | 316.7 | 70.5 |
| 3 1 −1 | 2.4536 | 36.59 | 2 | 234.8 | 3.2 | 94.1 | 6.2 |
| 3 −1 4 | 2.4434 | 36.75 | 2 | 264.0 | 4.0 | 90.8 | 5.7 |
| 0 3 5 | 2.4026 | 37.40 | 2 | 182.5 | 1.9 | 73.9 | 3.7 |
| 3 3 5 | 2.3946 | 37.53 | 2 | 268.2 | 4.0 | 63.5 | 2.7 |
| 0 2 5 | 2.3862 | 37.67 | 2 | 235.5 | 3.0 | 45.9 | 1.4 |
| −3 3 2 | 2.3815 | 37.74 | 2 | 267.3 | 3.9 | 58.0 | 2.2 |
| 0 5 4 | 2.3785 | 37.79 | 2 | 277.2 | 4.2 | 62.0 | 2.5 |
| 2 5 4 | 2.2957 | 39.21 | 2 | 267.8 | 3.6 | 44.6 | 1.2 |
| 3 0 −2 | 2.2820 | 39.46 | 2 | 298.1 | 4.4 | 55.2 | 1.9 |
| 3 0 5 | 2.2777 | 39.53 | 2 | 300.7 | 4.5 | 47.6 | 1.4 |
| 2 2 −2 | 2.2348 | 40.33 | 2 | 238.6 | 2.7 | 52.1 | 1.6 |
| 3 4 5 | 2.2342 | 40.34 | 2 | 123.6 | 0.7 | 147.0 | 12.7 |
| 2 −2 4 | 2.2260 | 40.49 | 2 | 176.9 | 1.5 | 81.9 | 3.9 |
| −3 4 2 | 2.2187 | 40.63 | 2 | 105.7 | 0.5 | 164.7 | 15.7 |
| 3 4 6 | 2.0430 | 44.30 | 2 | 412.6 | 6.5 | 194.7 | 18.8 |
| 1 6 2 | 2.0378 | 44.42 | 2 | 134.7 | 0.7 | 71.6 | 2.5 |
| −3 4 3 | 2.0320 | 44.55 | 2 | 425.1 | 6.8 | 183.5 | 16.6 |
| −1 6 1 | 2.0309 | 44.58 | 2 | 254.2 | 2.4 | 46.3 | 1.1 |
| 0 2 −4 | 2.0152 | 44.95 | 2 | 65.9 | 0.2 | 144.6 | 10.1 |
| 5 2 3 | 2.0085 | 45.10 | 2 | 262.7 | 2.5 | 58.5 | 1.6 |
| 3 5 2 | 1.9622 | 46.23 | 2 | 268.4 | 2.5 | 105.0 | 5.1 |
| 0 6 5 | 1.9527 | 46.47 | 2 | 379.8 | 5.0 | 192.0 | 16.9 |
| 3 −5 1 | 1.9462 | 46.63 | 2 | 294.6 | 3.0 | 101.0 | 4.6 |
| 1 4 −2 | 1.8947 | 47.98 | 2 | 76.6 | 0.2 | 82.1 | 2.9 |
| 5 −3 0 | 1.8546 | 49.08 | 2 | 214.7 | 1.4 | 101.2 | 4.3 |
| 1 −5 2 | 1.8431 | 49.41 | 2 | 78.3 | 0.2 | 81.4 | 2.7 |
| 4 5 5 | 1.8389 | 49.53 | 2 | 60.1 | 0.1 | 101.2 | 4.2 |
| 3 5 1 | 1.8194 | 50.10 | 2 | 282.4 | 2.3 | 137.1 | 7.6 |
| 3 −5 2 | 1.8060 | 50.49 | 2 | 357.7 | 3.6 | 163.7 | 10.7 |
| 5 1 0 | 1.8001 | 50.67 | 2 | 258.6 | 1.9 | 78.4 | 2.4 |
| 3 6 3 | 1.7942 | 50.85 | 2 | 257.5 | 1.9 | 127.7 | 6.4 |
| −1 7 2 | 1.7928 | 50.89 | 2 | 263.1 | 1.9 | 112.0 | 4.9 |
| 0 6 6 | 1.7907 | 50.96 | 2 | 272.8 | 2.1 | 97.0 | 3.7 |
| 3 −6 0 | 1.7800 | 51.28 | 2 | 301.2 | 2.5 | 120.8 | 5.7 |
| −3 1 4 | 1.7731 | 51.50 | 2 | 559.7 | 8.5 | 352.2 | 47.7 |
| 3 1 7 | 1.7724 | 51.52 | 2 | 570.5 | 8.8 | 356.2 | 48.8 |
| 6 0 3 | 1.7631 | 51.81 | 2 | 577.3 | 8.9 | 349.1 | 46.4 |
| 3 6 2 | 1.7069 | 53.65 | 2 | 284.4 | 2.0 | 258.5 | 24.1 |
| 4 −5 2 | 1.6993 | 53.91 | 2 | 134.5 | 0.4 | 89.5 | 2.9 |
| 3 −6 1 | 1.6942 | 54.09 | 2 | 214.9 | 1.1 | 250.1 | 22.2 |
| 6 1 5 | 1.6931 | 54.12 | 2 | 304.0 | 2.2 | 99.1 | 3.5 |
| 6 −1 1 | 1.6909 | 54.20 | 2 | 301.0 | 2.2 | 89.3 | 2.8 |
| 3 5 0 | 1.6604 | 55.28 | 2 | 117.0 | 0.3 | 113.5 | 4.4 |
| 0 7 6 | 1.6550 | 55.48 | 2 | 235.1 | 1.3 | 237.5 | 19.2 |
| 0 1 −6 | 1.6054 | 57.35 | 2 | 179.5 | 0.7 | 91.9 | 2.7 |
| 3 5 8 | 1.6025 | 57.46 | 2 | 7.4 | 0.0 | 160.0 | 8.3 |
| −3 5 5 | 1.5962 | 57.71 | 2 | 23.9 | 0.0 | 152.7 | 7.5 |
| −3 1 5 | 1.5446 | 59.83 | 2 | 15.3 | 0.0 | 94.7 | 2.7 |
| 6 4 4 | 1.5397 | 60.04 | 2 | 19.6 | 0.0 | 121.0 | 4.4 |
| 0 7 7 | 1.5349 | 60.25 | 2 | 294.6 | 1.7 | 176.4 | 9.3 |
| 6 3 2 | 1.5328 | 60.34 | 2 | 251.3 | 1.2 | 112.7 | 3.8 |
| 6 −4 2 | 1.5278 | 60.56 | 2 | 83.4 | 0.1 | 120.8 | 4.4 |
| 6 2 7 | 1.5230 | 60.77 | 2 | 25.0 | 0.0 | 212.0 | 13.3 |
| 6 −3 4 | 1.5227 | 60.78 | 2 | 293.9 | 1.6 | 98.9 | 2.9 |
| −6 2 1 | 1.5197 | 60.91 | 2 | 1.2 | 0.0 | 199.9 | 11.8 |
| 3 4 −2 | 1.5120 | 61.26 | 2 | 170.7 | 0.5 | 168.0 | 8.3 |
| 0 4 8 | 1.5051 | 61.56 | 2 | 437.6 | 3.5 | 299.2 | 26.0 |
| 3 −4 5 | 1.5047 | 61.58 | 2 | 236.3 | 1.0 | 185.1 | 10.0 |
| 0 0 7 | 1.4943 | 62.06 | 2 | 26.5 | 0.0 | 194.3 | 10.8 |
| 3 3 −3 | 1.4898 | 62.27 | 2 | 39.4 | 0.0 | 93.6 | 2.5 |
| 5 −5 3 | 1.4889 | 62.31 | 2 | 118.7 | 0.2 | 93.6 | 2.5 |
| 3 −3 6 | 1.4840 | 62.54 | 2 | 63.2 | 0.1 | 103.9 | 3.1 |
| 0 7 −1 | 1.4722 | 63.10 | 2 | 158.5 | 0.4 | 191.5 | 10.3 |
| 3 8 6 | 1.4591 | 63.73 | 2 | 125.2 | 0.3 | 189.8 | 10.0 |
| 6 5 5 | 1.4590 | 63.73 | 2 | 119.5 | 0.2 | 147.2 | 6.0 |
| −3 8 3 | 1.4497 | 64.19 | 2 | 178.2 | 0.5 | 190.9 | 10.0 |
| 6 −5 1 | 1.4468 | 64.34 | 2 | 239.2 | 0.9 | 186.4 | 9.5 |
| 7 1 2 | 1.4467 | 64.34 | 2 | 100.2 | 0.2 | 101.9 | 2.8 |
| 6 3 1 | 1.4459 | 64.38 | 2 | 116.9 | 0.2 | 145.7 | 5.8 |
| 6 −3 5 | 1.4368 | 64.84 | 2 | 62.9 | 0.1 | 171.9 | 8.0 |
| 6 2 0 | 1.4365 | 64.86 | 2 | 351.7 | 2.0 | 230.9 | 14.4 |
| 6 −2 6 | 1.4295 | 65.21 | 2 | 409.5 | 2.7 | 244.5 | 16.0 |
| 3 6 9 | 1.4156 | 65.94 | 2 | 123.4 | 0.2 | 132.3 | 4.6 |
| 3 2 9 | 1.4155 | 65.94 | 2 | 270.2 | 1.1 | 127.5 | 4.3 |
| −3 2 6 | 1.4152 | 65.95 | 2 | 262.0 | 1.1 | 121.7 | 3.9 |
| 0 9 3 | 1.4111 | 66.17 | 2 | 257.1 | 1.0 | 228.9 | 13.7 |
| −3 6 6 | 1.4103 | 66.21 | 2 | 165.4 | 0.4 | 149.6 | 5.9 |
| 0 8 0 | 1.3962 | 66.97 | 2 | 144.6 | 0.3 | 112.2 | 3.2 |

### Limits

As a test, six supercells were drawn from the harmonic phonons' own distribution of displacements, with zero-point motion. This is the rms force that the harmonic constants miss in them, as a share of the whole, at the first of 100, 300 and 600 K where it passes 40%. The test's supercell is smaller than the phonons', and has harmonic constants of its own. A large share need not shift an element's mean frequency much.

| T (K) | All atoms of S458 | Al | Cl | Bi |
| --- | --- | --- | --- | --- |
| 300 | 31% | 28% | 31% | 41% |
| 600 | 42% | 40% | 42% | 50% |

Texture, absorption, anomalous scattering and diffuse scattering are left out. With the force constants interpolated between the supercell's own wave vectors, S458 has imaginary modes down to 0.27i THz, which are left out of any sum that meets them. At q = (−1/5, 1/5, 0) in the conventional cell's reciprocal axes, interpolation gives 0.27i THz, and a supercell that holds that wave vector gives 0.29 THz. So that mode is an artefact of the interpolation. In S458 42% of the rms force at 600 K isn't harmonic, so its values at that temperature and above are rough. For Bi in S458 41% of the rms force isn't harmonic at 300 K, so that element's motion is rough from there. No separate long-range electric term is added to the phonons, so the splitting of longitudinal from transverse optical modes is missing at Γ and rough near it.

## Local structure and the atoms' vibrations of polymorph S458

The phonons here are calculated in the learned interatomic potential that was used for the structure search.

Total scattering and X-ray absorption fine structure see distances between atoms, blurred by vibration. Neighbours tend to move together, so the blur is less than their separate motions would give. For two atoms joined by the unit vector d, the mean square relative displacement is σ² = d·U₁·d + d·U₂·d − 2⟨(d·u₁)(d·u₂)⟩, where U is an atom's own mean square displacement and the last term is summed over all the phonons with their phases.

### Polymorph S458

The phonons are the learned potential's, from a supercell of 1680 atoms and a mesh of 8×6×6 wave vectors. Distances are those of its static structure, with no thermal expansion.

#### Near contacts

Each row is a set of contacts that symmetry makes equal, in the first shell of its two elements. Two elements are listed if their shortest distance is within 1.25 times the larger of their nearest-neighbour distances. A shell ends at the widest gap in their distances that begins within 1.35 times the shortest. σ² is in Å². The last column is the share of the two atoms' separate motion at 300 K that their moving together removes.

| Pair | Length (Å) | In the primitive cell | σ² at 20 K | σ² at 100 K | σ² at 200 K | σ² at 300 K | σ² at 450 K | σ² at 600 K | Correlation |
| --- | --- | --- | --- | --- | --- | --- | --- | --- | --- |
| Al–Cl | 2.279 | 2 | 0.0033 | 0.0035 | 0.0043 | 0.0055 | 0.0076 | 0.0098 | 86% |
| Al–Cl | 2.285 | 2 | 0.0034 | 0.0037 | 0.0047 | 0.0061 | 0.0084 | 0.0109 | 86% |
| Al–Cl | 2.291 | 2 | 0.0032 | 0.0034 | 0.0041 | 0.0052 | 0.0072 | 0.0092 | 85% |
| Al–Cl | 2.301 | 2 | 0.0033 | 0.0035 | 0.0043 | 0.0055 | 0.0075 | 0.0097 | 84% |
| Al–Cl | 2.303 | 2 | 0.0033 | 0.0035 | 0.0043 | 0.0055 | 0.0076 | 0.0099 | 84% |
| Al–Cl | 2.303 | 2 | 0.0033 | 0.0035 | 0.0043 | 0.0055 | 0.0076 | 0.0098 | 85% |
| Al–Cl | 2.304 | 2 | 0.0033 | 0.0035 | 0.0043 | 0.0056 | 0.0077 | 0.0099 | 84% |
| Al–Cl | 2.304 | 2 | 0.0033 | 0.0035 | 0.0044 | 0.0056 | 0.0077 | 0.0100 | 85% |
| Al–Cl | 2.304 | 2 | 0.0033 | 0.0035 | 0.0043 | 0.0056 | 0.0077 | 0.0099 | 85% |
| Al–Cl | 2.309 | 2 | 0.0034 | 0.0036 | 0.0045 | 0.0058 | 0.0080 | 0.0103 | 84% |
| Al–Cl | 2.310 | 2 | 0.0034 | 0.0036 | 0.0045 | 0.0058 | 0.0080 | 0.0103 | 85% |
| Al–Cl | 2.313 | 2 | 0.0034 | 0.0036 | 0.0045 | 0.0058 | 0.0081 | 0.0104 | 84% |
| Al–Cl | 2.313 | 2 | 0.0034 | 0.0036 | 0.0046 | 0.0059 | 0.0081 | 0.0105 | 83% |
| Al–Cl | 2.314 | 2 | 0.0034 | 0.0036 | 0.0045 | 0.0059 | 0.0081 | 0.0105 | 86% |
| Al–Cl | 2.316 | 2 | 0.0034 | 0.0036 | 0.0045 | 0.0059 | 0.0081 | 0.0105 | 84% |
| Al–Cl | 2.319 | 2 | 0.0035 | 0.0037 | 0.0047 | 0.0060 | 0.0083 | 0.0108 | 82% |
| Al–Cl | 2.321 | 2 | 0.0035 | 0.0037 | 0.0046 | 0.0060 | 0.0083 | 0.0108 | 81% |
| Al–Cl | 2.321 | 2 | 0.0038 | 0.0044 | 0.0060 | 0.0080 | 0.0113 | 0.0147 | 81% |
| Al–Cl | 2.322 | 2 | 0.0035 | 0.0037 | 0.0046 | 0.0060 | 0.0083 | 0.0108 | 81% |
| Al–Cl | 2.322 | 2 | 0.0035 | 0.0038 | 0.0048 | 0.0062 | 0.0086 | 0.0112 | 82% |
| Al–Cl | 2.323 | 2 | 0.0035 | 0.0037 | 0.0047 | 0.0061 | 0.0084 | 0.0109 | 82% |
| Al–Cl | 2.324 | 2 | 0.0035 | 0.0037 | 0.0047 | 0.0061 | 0.0085 | 0.0110 | 81% |
| Al–Cl | 2.324 | 2 | 0.0035 | 0.0037 | 0.0047 | 0.0061 | 0.0084 | 0.0109 | 83% |
| Al–Cl | 2.325 | 2 | 0.0035 | 0.0037 | 0.0047 | 0.0061 | 0.0085 | 0.0110 | 81% |
| Al–Cl | 2.334 | 2 | 0.0036 | 0.0038 | 0.0049 | 0.0063 | 0.0088 | 0.0114 | 80% |
| Al–Cl | 2.335 | 2 | 0.0040 | 0.0046 | 0.0063 | 0.0084 | 0.0119 | 0.0156 | 80% |
| Al–Cl | 2.337 | 2 | 0.0036 | 0.0039 | 0.0050 | 0.0065 | 0.0090 | 0.0117 | 81% |
| Al–Cl | 2.339 | 2 | 0.0036 | 0.0039 | 0.0050 | 0.0066 | 0.0092 | 0.0119 | 82% |
| Al–Cl | 2.346 | 2 | 0.0039 | 0.0042 | 0.0056 | 0.0074 | 0.0105 | 0.0136 | 82% |
| Al–Cl | 2.349 | 2 | 0.0040 | 0.0044 | 0.0060 | 0.0080 | 0.0113 | 0.0148 | 79% |
| Bi–Cl | 2.625 | 2 | 0.0030 | 0.0043 | 0.0069 | 0.0098 | 0.0143 | 0.0189 | 81% |
| Bi–Cl | 2.635 | 2 | 0.0025 | 0.0029 | 0.0043 | 0.0059 | 0.0085 | 0.0112 | 89% |
| Bi–Cl | 2.638 | 2 | 0.0027 | 0.0034 | 0.0052 | 0.0073 | 0.0106 | 0.0140 | 88% |
| Bi–Cl | 2.646 | 2 | 0.0029 | 0.0038 | 0.0060 | 0.0085 | 0.0123 | 0.0163 | 87% |
| Bi–Cl | 2.678 | 2 | 0.0028 | 0.0037 | 0.0057 | 0.0081 | 0.0118 | 0.0156 | 83% |
| Bi–Cl | 2.693 | 2 | 0.0033 | 0.0047 | 0.0078 | 0.0111 | 0.0163 | 0.0216 | 82% |
| Bi–Cl | 2.721 | 2 | 0.0031 | 0.0045 | 0.0073 | 0.0104 | 0.0152 | 0.0202 | 83% |
| Bi–Cl | 2.738 | 2 | 0.0037 | 0.0057 | 0.0097 | 0.0141 | 0.0208 | 0.0275 | 80% |
| Bi–Cl | 2.747 | 2 | 0.0028 | 0.0035 | 0.0053 | 0.0074 | 0.0107 | 0.0141 | 83% |
| Bi–Cl | 2.749 | 2 | 0.0030 | 0.0041 | 0.0065 | 0.0092 | 0.0135 | 0.0178 | 84% |
| Bi–Cl | 2.783 | 2 | 0.0037 | 0.0055 | 0.0093 | 0.0134 | 0.0198 | 0.0262 | 74% |
| Bi–Cl | 2.863 | 2 | 0.0046 | 0.0080 | 0.0141 | 0.0206 | 0.0305 | 0.0405 | 69% |

Where a shell is narrow, a measurement sees its thermal σ² and the static variance of its lengths added together. By kind, and split at any gap of over 0.2 Å, these are:

| Pair | Contacts in the primitive cell | Mean length (Å) | Static variance (Å²) | Thermal σ² at 20 K (Å²) | At 300 K | Range of lengths (Å) | Range of σ² at 300 K |
| --- | --- | --- | --- | --- | --- | --- | --- |
| Al–Cl | 60 | 2.316 | 0.0003 | 0.0035 | 0.0062 | 2.279 to 2.349 | 0.0052 to 0.0084 |
| Bi–Cl | 24 | 2.710 | 0.0047 | 0.0032 | 0.0105 | 2.625 to 2.863 | 0.0059 to 0.0206 |

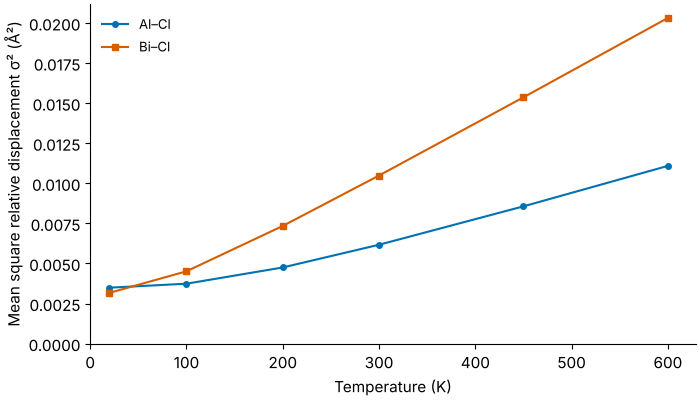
The mean σ² of each kind of near contact in S458. A stiff bond has a small value that rises slowly.

#### Pair distribution

Every pair within 13.5 Å adds a Gaussian of variance σ² at its distance. With ρᵢⱼ(r) the pairs of two elements per Å and per atom, each counted from both of its atoms, ρ the atoms per Å³ and w an element's weight, G(r) = Σ wᵢ·wⱼ·ρᵢⱼ(r)/(⟨w⟩²·r) − 4πr·ρ. Here ρ = 1/24.697. For X-rays w is taken as the atomic number, and for neutrons it is the natural element's scattering length in pymatgen's table. At 300 K, in 1/Å²:

| r (Å) | X-rays | neutrons |
| --- | --- | --- |
| 1.20 | −0.61 | −0.61 |
| 1.30 | −0.66 | −0.66 |
| 1.40 | −0.71 | −0.71 |
| 1.50 | −0.76 | −0.76 |
| 1.60 | −0.81 | −0.81 |
| 1.70 | −0.86 | −0.86 |
| 1.80 | −0.92 | −0.92 |
| 1.90 | −0.97 | −0.97 |
| 2.00 | −1.02 | −1.02 |
| 2.10 | −1.01 | −1.01 |
| 2.20 | −0.27 | −0.33 |
| 2.30 | 1.13 | 0.97 |
| 2.40 | 0.12 | −0.01 |
| 2.50 | −0.37 | −0.85 |
| 2.60 | 1.30 | −0.37 |
| 2.70 | 2.08 | −0.13 |
| 2.80 | 0.73 | −0.64 |
| 2.90 | −0.66 | −1.15 |
| 3.00 | −1.04 | −0.93 |
| 3.10 | −0.52 | 0.41 |
| 3.20 | 0.22 | 2.01 |
| 3.30 | 0.89 | 3.29 |
| 3.40 | 0.71 | 2.76 |
| 3.50 | −0.08 | 1.31 |
| 3.60 | −0.35 | 0.65 |
| 3.70 | −0.04 | 0.58 |
| 3.80 | 0.24 | 0.39 |
| 3.90 | 0.55 | 0.04 |
| 4.00 | 0.53 | −0.28 |
| 4.10 | −0.10 | −0.49 |
| 4.20 | −0.54 | −0.62 |
| 4.30 | −0.70 | −0.81 |
| 4.40 | −0.81 | −1.00 |
| 4.50 | −0.71 | −0.77 |
| 4.60 | −0.50 | −0.28 |
| 4.70 | −0.73 | −0.60 |
| 4.80 | −1.08 | −1.19 |
| 4.90 | −1.14 | −1.29 |
| 5.00 | −1.06 | −1.17 |
| 5.10 | −0.86 | −0.96 |
| 5.20 | −0.52 | −0.65 |
| 5.30 | −0.27 | −0.43 |
| 5.40 | −0.20 | −0.51 |
| 5.50 | 0.02 | −0.52 |
| 5.60 | 0.42 | −0.12 |
| 5.70 | 0.77 | 0.64 |
| 5.80 | 1.17 | 1.52 |
| 5.90 | 1.63 | 2.14 |
| 6.00 | 1.79 | 2.12 |
| 6.10 | 1.52 | 1.57 |
| 6.20 | 0.98 | 0.88 |
| 6.30 | 0.35 | 0.28 |
| 6.40 | −0.22 | −0.18 |
| 6.50 | −0.62 | −0.46 |
| 6.60 | −0.82 | −0.57 |
| 6.70 | −0.86 | −0.52 |
| 6.80 | −0.75 | −0.33 |
| 6.90 | −0.51 | −0.08 |
| 7.00 | −0.18 | 0.12 |
| 7.10 | 0.13 | 0.19 |
| 7.20 | 0.37 | 0.17 |
| 7.30 | 0.53 | 0.16 |
| 7.40 | 0.57 | 0.13 |
| 7.50 | 0.50 | 0.03 |
| 7.60 | 0.42 | −0.06 |
| 7.70 | 0.31 | −0.08 |
| 7.80 | 0.10 | −0.14 |
| 7.90 | −0.18 | −0.32 |
| 8.00 | −0.41 | −0.56 |

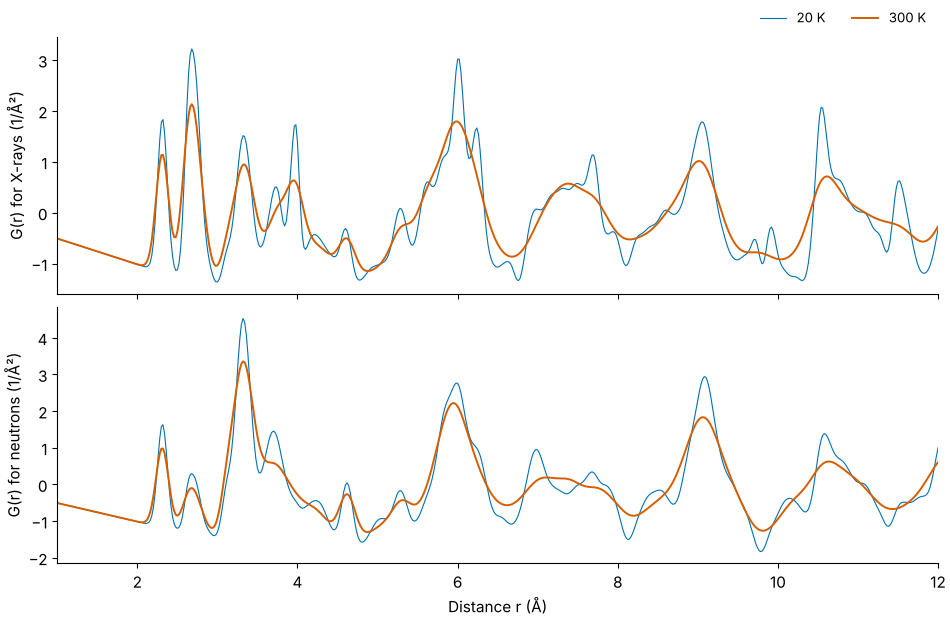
The reduced pair distribution function of S458 at 20 and 300 K, weighted for X-rays and for neutrons. The peaks' widths come from harmonic vibration alone, with no instrument's blur.

#### Kinetic energies and isotopes

An atom's kinetic energy K is half of its share of every mode's energy, and its mean force constant is its mass times its mean square angular frequency. K exceeds the classical 3kT/2 by an amount that, when hot, goes as the force constant over the mass, so among one element's sites the stiffest draws the heavy isotopes most. Modes too soft to count elsewhere are given their classical energy here. For a nominal isotope one unit heavier than the element's mean mass m, whether or not it has one, ln β = (K/kT − 3/2)/(m + 1), to first order in the mass. For the first site below at 300 K that is (46.635/25.852 − 1.5)/(26.98 + 1) = 10.86×10⁻³. Between two phases at equilibrium the difference of their 1000 ln β is the vibrational part of the fractionation, per thousand. In the heaviest elements the nucleus's size matters more.

| Element | Atoms | Nearest neighbour (Å) | K at 20 K (meV) | K at 300 K | K at 600 K | Force constant (N/m) | 1000 ln β at 300 K | At 600 K |
| --- | --- | --- | --- | --- | --- | --- | --- | --- |
| Al | 2 | 2.291 | 28.943 | 46.635 | 81.648 | 178 | 10.86 | 2.83 |
| Al | 2 | 2.301 | 28.813 | 46.565 | 81.609 | 176 | 10.76 | 2.80 |
| Al | 2 | 2.279 | 28.633 | 46.461 | 81.551 | 173 | 10.62 | 2.76 |
| Al | 2 | 2.303 | 29.086 | 46.716 | 81.691 | 179 | 10.97 | 2.86 |
| Al | 2 | 2.285 | 28.297 | 46.275 | 81.448 | 169 | 10.36 | 2.69 |
| Cl | 2 | 2.321 | 16.618 | 41.600 | 78.993 | 81 | 2.99 | 0.76 |
| Cl | 2 | 2.321 | 19.076 | 42.432 | 79.426 | 106 | 3.88 | 0.99 |
| Cl | 2 | 2.310 | 19.484 | 42.575 | 79.501 | 110 | 4.03 | 1.03 |
| Cl | 2 | 2.285 | 17.209 | 41.829 | 79.113 | 88 | 3.24 | 0.83 |
| Cl | 2 | 2.625 | 13.329 | 40.746 | 78.554 | 56 | 2.09 | 0.53 |
| Cl | 2 | 2.303 | 19.434 | 42.561 | 79.494 | 110 | 4.01 | 1.03 |
| Cl | 2 | 2.313 | 19.243 | 42.508 | 79.466 | 108 | 3.96 | 1.01 |
| Cl | 2 | 2.324 | 18.822 | 42.350 | 79.384 | 104 | 3.79 | 0.97 |
| Cl | 2 | 2.309 | 19.435 | 42.581 | 79.504 | 110 | 4.04 | 1.03 |
| Cl | 2 | 2.346 | 17.445 | 41.827 | 79.109 | 88 | 3.24 | 0.82 |
| Cl | 2 | 2.693 | 13.822 | 40.817 | 78.590 | 58 | 2.16 | 0.55 |
| Cl | 2 | 2.349 | 17.416 | 41.796 | 79.093 | 87 | 3.20 | 0.82 |
| Cl | 2 | 2.313 | 19.418 | 42.531 | 79.477 | 109 | 3.98 | 1.02 |
| Cl | 2 | 2.646 | 13.989 | 40.887 | 78.626 | 60 | 2.24 | 0.57 |
| Cl | 2 | 2.304 | 19.771 | 42.704 | 79.569 | 114 | 4.17 | 1.07 |
| Cl | 2 | 2.301 | 19.372 | 42.529 | 79.477 | 109 | 3.98 | 1.02 |
| Cl | 2 | 2.291 | 19.628 | 42.634 | 79.532 | 112 | 4.09 | 1.05 |
| Cl | 2 | 2.279 | 17.382 | 41.869 | 79.134 | 89 | 3.28 | 0.84 |
| Cl | 2 | 2.335 | 17.284 | 41.789 | 79.089 | 87 | 3.19 | 0.81 |
| Cl | 2 | 2.304 | 19.330 | 42.543 | 79.485 | 109 | 4.00 | 1.02 |
| Cl | 2 | 2.303 | 19.262 | 42.477 | 79.450 | 107 | 3.93 | 1.00 |
| Bi | 2 | 2.635 | 7.971 | 39.636 | 77.992 | 145 | 0.16 | 0.04 |
| Bi | 2 | 2.625 | 7.922 | 39.616 | 77.981 | 141 | 0.15 | 0.04 |

### Limits

As a test, six supercells were drawn from the harmonic phonons' own distribution of displacements, with zero-point motion. This is the rms force that the harmonic constants miss in them, as a share of the whole, at the first of 100, 300 and 600 K where it passes 40%. The test's supercell is smaller than the phonons', and has harmonic constants of its own. A large share need not shift an element's mean frequency much.

| T (K) | All atoms of S458 | Al | Cl | Bi |
| --- | --- | --- | --- | --- |
| 300 | 31% | 28% | 31% | 41% |
| 600 | 42% | 40% | 42% | 50% |

The motion is harmonic, so the peaks are symmetric. These values have no error bar of their own. With the force constants interpolated between the supercell's own wave vectors, S458 has imaginary modes down to 0.27i THz, which are left out of any sum that meets them. At q = (−1/5, 1/5, 0) in the conventional cell's reciprocal axes, interpolation gives 0.27i THz, and a supercell that holds that wave vector gives 0.29 THz. So that mode is an artefact of the interpolation. In S458 42% of the rms force at 600 K isn't harmonic, so its values at that temperature and above are rough. For Bi in S458 41% of the rms force isn't harmonic at 300 K, so that element's motion is rough from there. No separate long-range electric term is added to the phonons, so the splitting of longitudinal from transverse optical modes is missing at Γ and rough near it.

## Carrier masses of Al5Bi2Cl21 (S458)

The bands are VASP's, in r²SCAN, with a Hubbard U where the polymorph has one.

The values are those of state S458, which stands for the polymorph.

### The bands

The cell, in Å, is the one relaxed in r²SCAN+rVV10, with 56 atoms. Tensors below are in its Cartesian frame, directions in square brackets are the nearest short multiples of its vectors, within 8°, and k-points are fractions of its reciprocal vectors.

```
   10.5533     0.0145     0.0210
   -0.0001    12.9680    -0.0072
   -5.2186    -6.2046    10.1696
```

The density was found in r²SCAN without spin–orbit coupling, in VASP, with plane waves to 500 eV on a 3×3×3 mesh. rVV10, which serves the forces, is left out. The last run stopped on the change in energy, with the density's residual still at 0.057.

VASP printed these iterations, with the energy, its change and the residuals:

```
       N       E                     dE             d eps       ncg     rms          rms(c)
DAV:   1    -0.642953108194E+03   -0.64295E+03   -0.10132E+01  7560   0.969E+00    0.602E+00
DAV:   2    -0.642938443173E+03    0.14665E-01   -0.60189E-01 11355   0.311E+00    0.442E+00
DAV:   3    -0.642931529638E+03    0.69135E-02   -0.15201E-01  9150   0.112E+00    0.609E-01
DAV:   4    -0.642931149753E+03    0.37988E-03   -0.33015E-02 10305   0.506E-01    0.721E-01
DAV:   5    -0.642931180397E+03   -0.30644E-04   -0.27116E-03 10260   0.128E-01    0.813E-01
DAV:   6    -0.642931243701E+03   -0.63304E-04   -0.86143E-05  5505   0.428E-02    0.935E-01
DAV:   7    -0.642930437713E+03    0.80599E-03   -0.20171E-03  8535   0.109E-01    0.750E-01
DAV:   8    -0.642930274030E+03    0.16368E-03   -0.46766E-04  7980   0.568E-02    0.612E-01
DAV:   9    -0.642930252107E+03    0.21923E-04   -0.96290E-05  5070   0.355E-02    0.572E-01
DAV:  10    -0.642930246236E+03    0.58706E-05   -0.40772E-05  4830   0.420E-02
   1 F= -.64293025E+03 E0= -.64293025E+03  d E =-.125134-105
```

Transport needs the bands' slopes within a few kT of each edge, which a uniform mesh smooths over where a valley is narrow. So the levels were found on a 6×4×4 mesh. No band bends sharply enough near an edge to need a finer spacing there. The mesh has 52 distinct k-points. 38 valence and 10 conduction bands come within 1.2 eV of the edges, and BoltzTraP2 fitted each by a Fourier series that reaches 104 Å in real space. The density, the levels and the fit took 1884 s on 60 CPUs (Intel Xeon).

These are the levels in eV that VASP returned at those k-points, beginning with the nearest to either edge. V1 is the highest valence level and C1 the lowest conduction level.

| k | V3 | V2 | V1 | C1 | C2 | C3 |
| --- | --- | --- | --- | --- | --- | --- |
| (0.5, 0.5, 0) | 0.6986 | 0.7208 | 0.8192 | 4.8688 | 4.9470 | 5.1800 |
| (0, 0, 0.5) | 0.6312 | 0.6836 | 0.7697 | 4.7209 | 5.0239 | 5.1576 |
| (0.5, 0.5, 0.25) | 0.7000 | 0.7266 | 0.8172 | 4.8806 | 4.9324 | 5.1839 |
| (0, 0.25, 0.25) | 0.6340 | 0.7062 | 0.7599 | 4.7253 | 5.0222 | 5.1491 |
| (0.5, 0.5, 0.5) | 0.7084 | 0.7255 | 0.8139 | 4.9046 | 4.9065 | 5.1781 |
| (0.5, 0.25, 0) | 0.6994 | 0.7157 | 0.8123 | 4.8766 | 4.9357 | 5.1912 |
| (0.5, 0.25, −0.25) | 0.6963 | 0.7188 | 0.8114 | 4.9039 | 4.9060 | 5.1875 |
| (0, 0.5, 0) | 0.6347 | 0.7271 | 0.7478 | 4.7296 | 5.0202 | 5.1405 |
| (0.5, 0.25, 0.25) | 0.6934 | 0.7144 | 0.8092 | 4.8707 | 4.9457 | 5.1887 |
| (0.333, 0.5, 0.25) | 0.6717 | 0.7326 | 0.8084 | 4.8374 | 4.9547 | 5.1779 |
| (0.5, 0, 0) | 0.6927 | 0.7074 | 0.8071 | 4.9022 | 4.9065 | 5.1967 |
| (0.5, 0.25, 0.5) | 0.6994 | 0.7137 | 0.8068 | 4.8821 | 4.9316 | 5.1884 |
| (0, 0.25, 0.5) | 0.6256 | 0.7034 | 0.7575 | 4.7340 | 5.0027 | 5.1575 |
| (0.333, 0.5, 0) | 0.6855 | 0.7194 | 0.8059 | 4.8181 | 4.9821 | 5.1675 |
| (0.5, 0, 0.25) | 0.6969 | 0.7013 | 0.8031 | 4.8781 | 4.9350 | 5.1962 |
| (0.333, 0.5, 0.5) | 0.6811 | 0.7371 | 0.8015 | 4.8405 | 4.9505 | 5.1693 |
| (0, 0.5, 0.25) | 0.6357 | 0.7149 | 0.7638 | 4.7392 | 4.9999 | 5.1488 |
| (0, 0, 0.25) | 0.6276 | 0.6905 | 0.7406 | 4.7396 | 5.0018 | 5.1633 |
| (0.333, −0.25, 0.25) | 0.6668 | 0.7264 | 0.7994 | 4.8384 | 4.9498 | 5.1797 |
| (0.333, 0.25, 0.25) | 0.6727 | 0.7281 | 0.7989 | 4.8153 | 4.9840 | 5.1750 |
| (0.333, 0.5, −0.25) | 0.6918 | 0.7254 | 0.7985 | 4.8202 | 4.9787 | 5.1648 |
| (0.5, 0, 0.5) | 0.6893 | 0.7056 | 0.7978 | 4.8729 | 4.9440 | 5.1977 |
| (0.333, 0.25, 0) | 0.6843 | 0.7200 | 0.7974 | 4.8173 | 4.9809 | 5.1735 |
| (0, 0.25, 0) | 0.6340 | 0.7046 | 0.7431 | 4.7448 | 4.9993 | 5.1543 |
| (0.333, −0.25, 0) | 0.6734 | 0.7184 | 0.7952 | 4.8406 | 4.9530 | 5.1865 |
| (0.333, −0.25, 0.5) | 0.6739 | 0.7184 | 0.7944 | 4.8166 | 4.9799 | 5.1719 |
| (0.333, 0.25, 0.5) | 0.6722 | 0.7292 | 0.7938 | 4.8413 | 4.9533 | 5.1819 |
| (0.333, 0, 0.25) | 0.6640 | 0.7139 | 0.7927 | 4.8136 | 4.9820 | 5.1809 |
| (0.333, 0.25, −0.25) | 0.6854 | 0.7209 | 0.7915 | 4.8432 | 4.9509 | 5.1777 |
| (0.167, 0, 0.5) | 0.6426 | 0.7025 | 0.7695 | 4.7492 | 5.0150 | 5.1649 |
| (0.167, 0.25, 0.25) | 0.6467 | 0.7212 | 0.7736 | 4.7497 | 5.0149 | 5.1579 |
| (0.333, −0.25, −0.25) | 0.6779 | 0.7091 | 0.7898 | 4.8204 | 4.9809 | 5.1756 |
| (0, 0.5, 0.5) | 0.6323 | 0.7034 | 0.7772 | 4.7512 | 4.9762 | 5.1623 |
| (0.333, 0, 0) | 0.6719 | 0.7108 | 0.7887 | 4.8413 | 4.9501 | 5.1885 |
| (0.167, 0.5, 0.25) | 0.6470 | 0.7143 | 0.7864 | 4.7688 | 4.9864 | 5.1622 |
| (0.167, −0.25, −0.25) | 0.6487 | 0.7078 | 0.7650 | 4.7547 | 5.0124 | 5.1562 |
| (0.167, 0.5, 0) | 0.6516 | 0.7242 | 0.7711 | 4.7551 | 5.0121 | 5.1489 |
| (0.167, −0.25, 0.5) | 0.6383 | 0.7097 | 0.7731 | 4.7555 | 5.0021 | 5.1583 |
| (0, 0.25, −0.25) | 0.6276 | 0.7003 | 0.7425 | 4.7562 | 4.9763 | 5.1669 |
| (0.167, 0, 0.25) | 0.6375 | 0.6969 | 0.7688 | 4.7562 | 5.0031 | 5.1669 |
| (0.333, 0, 0.5) | 0.6633 | 0.7177 | 0.7838 | 4.8175 | 4.9827 | 5.1822 |
| (0.167, 0.5, 0.5) | 0.6511 | 0.7202 | 0.7837 | 4.7779 | 4.9711 | 5.1622 |
| (0.333, 0, −0.25) | 0.6743 | 0.7138 | 0.7792 | 4.8450 | 4.9514 | 5.1911 |
| (0, 0, 0) | 0.6163 | 0.6965 | 0.7019 | 4.7618 | 4.9765 | 5.1715 |
| (0.167, 0.5, −0.25) | 0.6558 | 0.7295 | 0.7672 | 4.7619 | 5.0000 | 5.1494 |
| (0.167, 0.25, 0) | 0.6544 | 0.7168 | 0.7626 | 4.7626 | 5.0012 | 5.1575 |
| (0.167, 0.25, 0.5) | 0.6451 | 0.7164 | 0.7676 | 4.7687 | 4.9877 | 5.1684 |
| (0.167, −0.25, 0.25) | 0.6397 | 0.7090 | 0.7687 | 4.7781 | 4.9710 | 5.1711 |
| (0.167, −0.25, 0) | 0.6514 | 0.7054 | 0.7594 | 4.7753 | 4.9843 | 5.1672 |
| (0.167, 0, −0.25) | 0.6485 | 0.7073 | 0.7395 | 4.7755 | 4.9855 | 5.1732 |
| (0.167, 0.25, −0.25) | 0.6544 | 0.7103 | 0.7570 | 4.7842 | 4.9714 | 5.1676 |
| (0.167, 0, 0) | 0.6423 | 0.6992 | 0.7400 | 4.7847 | 4.9714 | 5.1765 |

BoltzTraP2 returned 0.8192 eV for the valence band's top and 4.7209 eV for the conduction band's bottom. Their difference is a gap of 3.902 eV, against 3.896 eV in the run that relaxed the cell, which had rVV10 and other settings. A semilocal gap is too narrow, and a hybrid functional widens it by mixing in exact exchange. In separate runs in our DFT code, the dielectric-dependent hybrid of r²SCAN made this state's gap 1.863 eV wider than r²SCAN did, so for transport the two sides were moved that much further apart. That matters only for carriers that heat excites across it, and leaves the masses as they are.

A series can swing between its points, so 40 further k-points beside the edges were calculated and kept out of the fit:

| k | V1 calculated | V1 fitted | C1 calculated | C1 fitted |
| --- | --- | --- | --- | --- |
| (0.012, 0.018, 0.493) | 0.7696 | 0.7695 | 4.7211 | 4.7211 |
| (−0.045, 0.013, −0.461) | 0.7697 | 0.7695 | 4.7231 | 4.7233 |
| (0.031, −0.048, −0.476) | 0.7694 | 0.7691 | 4.7220 | 4.7222 |
| (−0.106, −0.088, −0.398) | 0.7705 | 0.7695 | 4.7321 | 4.7322 |
| (0.012, 0.268, 0.243) | 0.7595 | 0.7601 | 4.7254 | 4.7255 |
| (−0.045, 0.263, 0.289) | 0.7605 | 0.7612 | 4.7271 | 4.7273 |
| (0.031, 0.202, 0.274) | 0.7633 | 0.7621 | 4.7251 | 4.7252 |
| (−0.106, 0.162, 0.352) | 0.7649 | 0.7639 | 4.7354 | 4.7355 |
| (0.012, 0.268, 0.493) | 0.7581 | 0.7582 | 4.7356 | 4.7355 |
| (−0.045, 0.263, −0.461) | 0.7589 | 0.7592 | 4.7393 | 4.7397 |
| (0.031, 0.202, −0.476) | 0.7550 | 0.7551 | 4.7343 | 4.7342 |
| (−0.106, 0.162, −0.398) | 0.7635 | 0.7632 | 4.7425 | 4.7432 |
| (0.012, −0.482, −0.007) | 0.7481 | 0.7480 | 4.7298 | 4.7298 |
| (−0.045, −0.487, 0.039) | 0.7492 | 0.7495 | 4.7319 | 4.7320 |
| (0.031, 0.452, 0.024) | 0.7491 | 0.7494 | 4.7304 | 4.7306 |
| (−0.106, 0.412, 0.102) | 0.7576 | 0.7571 | 4.7403 | 4.7405 |
| (0.012, −0.482, 0.243) | 0.7651 | 0.7644 | 4.7408 | 4.7407 |
| (−0.045, −0.487, 0.289) | 0.7653 | 0.7645 | 4.7444 | 4.7447 |
| (0.031, 0.452, 0.274) | 0.7658 | 0.7669 | 4.7376 | 4.7376 |
| (−0.106, 0.412, 0.352) | 0.7654 | 0.7669 | 4.7464 | 4.7470 |
| (−0.488, 0.268, −0.007) | 0.8129 | 0.8129 | 4.8780 | 4.8764 |
| (0.455, 0.263, 0.039) | 0.8120 | 0.8118 | 4.8612 | 4.8644 |
| (−0.469, 0.202, 0.024) | 0.8094 | 0.8094 | 4.8829 | 4.8787 |
| (0.394, 0.162, 0.102) | 0.8034 | 0.8033 | 4.8388 | 4.8439 |
| (−0.488, 0.268, −0.257) | 0.8121 | 0.8121 | 4.9015 | 4.9031 |
| (0.455, 0.263, −0.211) | 0.8105 | 0.8104 | 4.8832 | 4.8959 |
| (−0.469, 0.202, −0.226) | 0.8099 | 0.8099 | 4.8904 | 4.8987 |
| (0.394, 0.162, −0.148) | 0.8006 | 0.8004 | 4.8647 | 4.8729 |
| (−0.488, −0.482, −0.007) | 0.8191 | 0.8191 | 4.8682 | 4.8683 |
| (0.455, −0.487, 0.039) | 0.8183 | 0.8184 | 4.8652 | 4.8656 |
| (−0.469, 0.452, 0.024) | 0.8183 | 0.8183 | 4.8668 | 4.8670 |
| (0.394, 0.412, 0.102) | 0.8135 | 0.8135 | 4.8430 | 4.8449 |
| (−0.488, −0.482, 0.243) | 0.8170 | 0.8170 | 4.8784 | 4.8804 |
| (0.455, −0.487, 0.289) | 0.8164 | 0.8165 | 4.8884 | 4.8827 |
| (−0.469, 0.452, 0.274) | 0.8151 | 0.8151 | 4.8715 | 4.8746 |
| (0.394, 0.412, 0.352) | 0.8111 | 0.8113 | 4.8668 | 4.8642 |
| (−0.488, −0.482, 0.493) | 0.8138 | 0.8138 | 4.9024 | 4.9040 |
| (0.455, −0.487, −0.461) | 0.8126 | 0.8126 | 4.8839 | 4.8962 |
| (−0.469, 0.452, −0.476) | 0.8133 | 0.8132 | 4.8919 | 4.9002 |
| (0.394, 0.412, −0.398) | 0.8064 | 0.8064 | 4.8648 | 4.8732 |

Over all the bands, weighted by how near each level is to its edge, the root mean square miss is 1.9 meV. The series doesn't overshoot the calculated edges.

### Valleys and band edges

A valley is a minimum of a band's distance from the gap. Minima with a barrier of under 15 meV between them count as one valley, which is placed at a point of symmetry if it holds one, and its depth is that of its lowest point. These lie within 0.3 eV of their edge. Copies are those that symmetry makes, less any that are joined in that way, and more copies or bands hold more carriers at the same energy.

| Carriers | k | Depth (eV) | Copies | Bands |
| --- | --- | --- | --- | --- |
| holes | (0.5, 0.5, 0) | 0.000 | 1 | 1 |
| holes | (0, 0.5, 0) | 0.081 | 1 | 1 |
| holes | (0.5, 0.5, 0.5) | 0.111 | 1 | 1 |
| holes | (0.5, 0.5, 0) | 0.138 | 1 | 1 |
| electrons | (0, 0, 0.5) | 0.000 | 1 | 1 |
| electrons | (0.5, 0.5, 0.5) | 0.185 | 1 | 1 |

The highest valence band is 0.12 eV wide among the calculated points, and the lowest conduction band 0.18 eV.

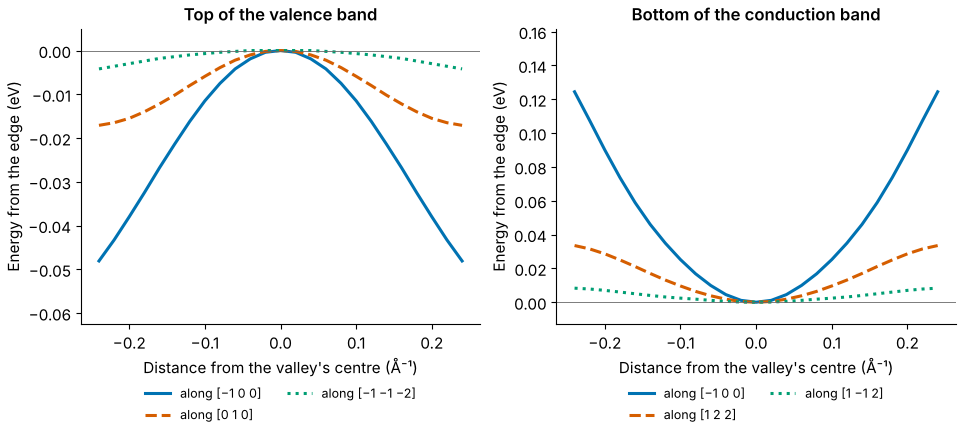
The interpolated bands of Al5Bi2Cl21 (S458) near each edge, in r²SCAN, along the three principal axes of that side's conductivity. Thick lines are the band at the edge, and thin ones any of the next three that come into view. The two panels have their own scales.

The band at the holes' edge, in eV from that edge, through k = (0.5, 0.5, 0):

| Distance (Å⁻¹) | Along [−1 0 0] | Along [0 1 0] | Along [−1 −1 −2] |
| --- | --- | --- | --- |
| −0.24 | −0.0481 | −0.0171 | −0.0042 |
| −0.22 | −0.0433 | −0.0165 | −0.0036 |
| −0.20 | −0.0380 | −0.0155 | −0.0030 |
| −0.18 | −0.0325 | −0.0140 | −0.0024 |
| −0.16 | −0.0268 | −0.0122 | −0.0018 |
| −0.14 | −0.0214 | −0.0102 | −0.0014 |
| −0.12 | −0.0162 | −0.0080 | −0.0010 |
| −0.10 | −0.0115 | −0.0059 | −0.0007 |
| −0.08 | −0.0075 | −0.0039 | −0.0004 |
| −0.06 | −0.0042 | −0.0022 | −0.0002 |
| −0.04 | −0.0019 | −0.0010 | 0.0000 |
| −0.02 | −0.0004 | −0.0002 | 0.0000 |
| 0.00 | 0.0000 | 0.0000 | 0.0000 |
| 0.02 | −0.0004 | −0.0002 | 0.0000 |
| 0.04 | −0.0019 | −0.0010 | 0.0000 |
| 0.06 | −0.0042 | −0.0022 | −0.0002 |
| 0.08 | −0.0075 | −0.0039 | −0.0004 |
| 0.10 | −0.0115 | −0.0059 | −0.0007 |
| 0.12 | −0.0162 | −0.0080 | −0.0010 |
| 0.14 | −0.0214 | −0.0102 | −0.0014 |
| 0.16 | −0.0268 | −0.0122 | −0.0018 |
| 0.18 | −0.0325 | −0.0140 | −0.0024 |
| 0.20 | −0.0380 | −0.0155 | −0.0030 |
| 0.22 | −0.0433 | −0.0165 | −0.0036 |
| 0.24 | −0.0481 | −0.0171 | −0.0042 |

Its rise is its mean move away from the gap at ±0.04 Å⁻¹, and a parabola has m/mₑ = 3.81 eV Å² × k² over that rise. These masses are the fitted series' at this one point, and the next section's average over all the warm carriers. A rise that is smaller than the fit's miss of 1.9 meV gives only a rough one.

| Along | Rise (meV) | Mass (mₑ) |
| --- | --- | --- |
| [−1 0 0] | 1.90 | 3.2 |
| [0 1 0] | 1.00 | 6.1 |
| [−1 −1 −2] | 0.00 | flat |

The band at the electrons' edge, in eV from that edge, through k = (0, 0, 0.5):

| Distance (Å⁻¹) | Along [−1 0 0] | Along [1 2 2] | Along [1 −1 2] |
| --- | --- | --- | --- |
| −0.24 | 0.1244 | 0.0335 | 0.0083 |
| −0.22 | 0.1074 | 0.0315 | 0.0078 |
| −0.20 | 0.0900 | 0.0286 | 0.0070 |
| −0.18 | 0.0737 | 0.0250 | 0.0060 |
| −0.16 | 0.0589 | 0.0211 | 0.0050 |
| −0.14 | 0.0460 | 0.0170 | 0.0040 |
| −0.12 | 0.0349 | 0.0131 | 0.0031 |
| −0.10 | 0.0252 | 0.0096 | 0.0024 |
| −0.08 | 0.0168 | 0.0064 | 0.0018 |
| −0.06 | 0.0099 | 0.0038 | 0.0011 |
| −0.04 | 0.0045 | 0.0018 | 0.0005 |
| −0.02 | 0.0011 | 0.0004 | 0.0001 |
| 0.00 | 0.0000 | 0.0000 | 0.0000 |
| 0.02 | 0.0011 | 0.0004 | 0.0001 |
| 0.04 | 0.0045 | 0.0018 | 0.0005 |
| 0.06 | 0.0099 | 0.0038 | 0.0011 |
| 0.08 | 0.0168 | 0.0064 | 0.0018 |
| 0.10 | 0.0252 | 0.0096 | 0.0024 |
| 0.12 | 0.0349 | 0.0131 | 0.0031 |
| 0.14 | 0.0460 | 0.0170 | 0.0040 |
| 0.16 | 0.0589 | 0.0211 | 0.0050 |
| 0.18 | 0.0737 | 0.0250 | 0.0060 |
| 0.20 | 0.0900 | 0.0286 | 0.0070 |
| 0.22 | 0.1074 | 0.0315 | 0.0078 |
| 0.24 | 0.1244 | 0.0335 | 0.0083 |

Its rises and masses are found in the same way. A rise that is smaller than the fit's miss gives only a rough mass.

| Along | Rise (meV) | Mass (mₑ) |
| --- | --- | --- |
| [−1 0 0] | 4.50 | 1.4 |
| [1 2 2] | 1.80 | 3.4 |
| [1 −1 2] | 0.50 | 12 |

### Effective masses

The mass that counts for conduction averages over every valley and band that the carriers occupy. With one time τ between collisions, σ = ne²τ/m, so the calculated σ/τ and n give the tensor 1/m without any knowledge of τ.

For holes at 300 K, BoltzTraP2 returned these densities and conductivities, with σ/τ in 10¹⁶ S/(m s):

| Fermi level into the band (eV) | Holes per cm³ | xx | xy | xz | yy | yz | zz |
| --- | --- | --- | --- | --- | --- | --- | --- |
| −0.270 | 1.42×10¹⁶ | 0.0078 | −0.0001 | 0.0002 | 0.0016 | −0.0001 | 0.0005 |
| −0.250 | 3.07×10¹⁶ | 0.0170 | −0.0002 | 0.0005 | 0.0034 | −0.0003 | 0.0011 |
| −0.230 | 6.65×10¹⁶ | 0.0368 | −0.0003 | 0.0011 | 0.0074 | −0.0007 | 0.0024 |
| −0.210 | 1.44×10¹⁷ | 0.0797 | −0.0007 | 0.0024 | 0.0161 | −0.0015 | 0.0052 |
| −0.190 | 3.12×10¹⁷ | 0.1727 | −0.0016 | 0.0051 | 0.0350 | −0.0032 | 0.0112 |
| −0.170 | 6.77×10¹⁷ | 0.3741 | −0.0035 | 0.0111 | 0.0758 | −0.0070 | 0.0242 |
| −0.150 | 1.47×10¹⁸ | 0.8100 | −0.0076 | 0.0240 | 0.1641 | −0.0152 | 0.0525 |
| −0.130 | 3.17×10¹⁸ | 1.7514 | −0.0164 | 0.0519 | 0.3548 | −0.0328 | 0.1136 |
| −0.110 | 6.85×10¹⁸ | 3.7761 | −0.0354 | 0.1120 | 0.7652 | −0.0707 | 0.2454 |
| −0.090 | 1.47×10¹⁹ | 8.0919 | −0.0755 | 0.2404 | 1.6405 | −0.1513 | 0.5280 |
| −0.070 | 3.14×10¹⁹ | 17.1169 | −0.1583 | 0.5107 | 3.4744 | −0.3198 | 1.1270 |
| −0.050 | 6.59×10¹⁹ | 35.2559 | −0.3202 | 1.0613 | 7.1776 | −0.6573 | 2.3657 |

Between those rows, the 1.0×10¹⁷ holes per cm³ of a net doping of 10¹⁷ have this σ/τ, in the same unit:

```
    0.055284    -0.000520     0.001637
   -0.000520     0.011198    -0.001035
    0.001637    -0.001035     0.003580
```

Dividing by ne²/mₑ = 0.2818, also in that unit, gives 1/m in 1/mₑ:

```
    0.19619    -0.00184     0.00581
   -0.00184     0.03974    -0.00367
    0.00581    -0.00367     0.01270
```

Its principal masses are 5.1 along [1 0 0], 25 along [0 1 0] and over 30 along [1 1 2]. The conductivity mass of grains side by side is their harmonic mean, 12.1 mₑ. The Fermi level lies 0.219 eV from the edge, inside the gap, where one parabolic band of free electrons would hold 5.16×10¹⁵ per cm³. The density-of-states mass is therefore (1.00×10¹⁷/5.16×10¹⁵)^(2/3) = 7.21 mₑ.

With four different tenths of the k-points left out of the fit, though never the two at the edges, the conductivity mass is 12.12, 12.07, 12.40 and 12.09. Its largest change, 0.33 mₑ, is taken as the error from the sampling.

For electrons at 300 K, BoltzTraP2 returned these densities and conductivities, with σ/τ in 10¹⁶ S/(m s):

| Fermi level into the band (eV) | Electrons per cm³ | xx | xy | xz | yy | yz | zz |
| --- | --- | --- | --- | --- | --- | --- | --- |
| −0.250 | 1.42×10¹⁶ | 0.0241 | −0.0002 | −0.0001 | 0.0012 | 0.0015 | 0.0027 |
| −0.230 | 3.09×10¹⁶ | 0.0522 | −0.0003 | −0.0003 | 0.0025 | 0.0032 | 0.0058 |
| −0.210 | 6.69×10¹⁶ | 0.1132 | −0.0007 | −0.0007 | 0.0055 | 0.0070 | 0.0125 |
| −0.190 | 1.45×10¹⁷ | 0.2453 | −0.0016 | −0.0015 | 0.0119 | 0.0151 | 0.0272 |
| −0.170 | 3.14×10¹⁷ | 0.5315 | −0.0034 | −0.0032 | 0.0257 | 0.0327 | 0.0588 |
| −0.150 | 6.81×10¹⁷ | 1.1512 | −0.0074 | −0.0070 | 0.0556 | 0.0707 | 0.1274 |
| −0.130 | 1.47×10¹⁸ | 2.4914 | −0.0161 | −0.0152 | 0.1202 | 0.1530 | 0.2754 |
| −0.110 | 3.18×10¹⁸ | 5.3817 | −0.0346 | −0.0328 | 0.2591 | 0.3298 | 0.5938 |
| −0.090 | 6.85×10¹⁸ | 11.5788 | −0.0742 | −0.0704 | 0.5552 | 0.7069 | 1.2721 |
| −0.070 | 1.46×10¹⁹ | 24.7026 | −0.1570 | −0.1494 | 1.1739 | 1.4958 | 2.6894 |
| −0.050 | 3.08×10¹⁹ | 51.7957 | −0.3237 | −0.3093 | 2.4161 | 3.0832 | 5.5331 |
| −0.030 | 6.27×10¹⁹ | 105.0060 | −0.6354 | −0.6128 | 4.7183 | 6.0380 | 10.7976 |

Between those rows, the 1.0×10¹⁷ electrons per cm³ of a net doping of 10¹⁷ have this σ/τ, in the same unit:

```
    0.169137    -0.001091    -0.001034
   -0.001091     0.008172     0.010398
   -0.001034     0.010398     0.018728
```

Dividing by ne²/mₑ = 0.2818, also in that unit, gives 1/m in 1/mₑ:

```
    0.60021    -0.00387    -0.00367
   -0.00387     0.02900     0.03690
   -0.00367     0.03690     0.06646
```

Its principal masses are 1.7 along [1 0 0], 11 along [1 2 2] and over 30 along [−1 1 −2]. The conductivity mass of grains side by side is their harmonic mean, 4.31 mₑ. The Fermi level lies 0.200 eV from the edge, inside the gap, where one parabolic band of free electrons would hold 1.11×10¹⁶ per cm³. The density-of-states mass is therefore (1.00×10¹⁷/1.11×10¹⁶)^(2/3) = 4.32 mₑ.

With four different tenths of the k-points left out of the fit, though never the two at the edges, the conductivity mass is 4.299, 4.241, 4.282 and 4.296. Its largest change, 0.071 mₑ, is taken as the error from the sampling. BoltzTraP2's four fits and sums, for both carriers, took 17 s on 4 CPUs (Intel Xeon @ 2.80GHz).

Hotter carriers reach further from the edge, where a band is no longer a parabola and other valleys begin:

| Carriers | T (K) | Lightest | Middle | Heaviest | Conductivity mass | Density-of-states mass |
| --- | --- | --- | --- | --- | --- | --- |
| holes | 300 | 5.09 | 24.9 | over 30 | 12.1 | 7.21 |
| holes | 600 | 9.53 | over 30 | over 30 | 21.6 | 6.06 |
| holes | 900 | 14.1 | over 30 | over 30 | over 30 | 5.39 |
| electrons | 300 | 1.67 | 11.2 | over 30 | 4.31 | 4.32 |
| electrons | 600 | 2.12 | 20.4 | over 30 | 5.73 | 3.47 |
| electrons | 900 | 2.83 | 28.9 | over 30 | 7.69 | 2.99 |

### The undoped crystal

A band holds carriers as N = 2(m kT/2πħ²)^(3/2) levels at its edge would, with m the density-of-states mass above. Heat then excites nᵢ = √(N_c N_v) exp(−E_g/2kT) of each kind. The gap is 3.902 + 1.863 = 5.765 eV, with the correction from the dielectric-dependent hybrid of r²SCAN, and is kept at its value for atoms at rest.

| T (K) | N_c (per cm³) | N_v (per cm³) | E_g/2kT | nᵢ (per cm³) | Fermi level above the valence top (eV) |
| --- | --- | --- | --- | --- | --- |
| 300 | 2.26×10²⁰ | 4.86×10²⁰ | 111.50 | 1.25×10⁻²⁸ | 2.892 |
| 600 | 4.58×10²⁰ | 1.06×10²¹ | 55.75 | 4.28×10⁻⁴ | 2.904 |
| 900 | 6.75×10²⁰ | 1.63×10²¹ | 37.17 | 75900 | 2.917 |

### Limits

A mass's error bar is its largest change when a tenth of the k-points is left out of the fit. That covers the sampling alone, and not the functional or the model. Spin–orbit coupling is left out of S458, though heavy elements make up much of a band edge in the run that relaxed the cell, so that side's mass is uncertain. No Boltzmann mobility is given for holes. The holes' conductivity mass is over 3 electron masses, so they would go only about an atomic spacing between collisions, and band transport doesn't describe them. No Boltzmann mobility is given for electrons. The electrons' conductivity mass is over 3 electron masses, so they would go only about an atomic spacing between collisions, and band transport doesn't describe them. Whether the crystal can be doped is a question for its defects.

## Thermoelectric transport in Al5Bi2Cl21 (S458)

The bands are VASP's, in r²SCAN, with a Hubbard U where the polymorph has one.

The values are those of state S458, which stands for the polymorph. The bands, and any rates of scattering, are those of the calculation of the carriers.

### From the bands alone

The Seebeck coefficient S is the mean entropy that a carrier takes with it, over its charge. It depends on how the time between collisions changes with energy, and not on its size, so with few carriers, all of one kind, the bands nearly settle it. Rigid bands are filled to each doping. Two simple models show how much it hangs on the scattering: one time for all carriers, and a rate in proportion to the density of states, as sound waves give. σ/τ is the conductivity for each second of that one time. A mean S is tr(σS)/tr σ, in which each direction counts by its conductivity, so off-diagonal terms can put it outside the three entries shown. The second model's rate can turn the sign of S, which is that model's doing and no prediction. Where heat excites about as many carriers as the doping gives, electrons and holes cancel in S, which then hangs on the gap and on the ratio of their times.

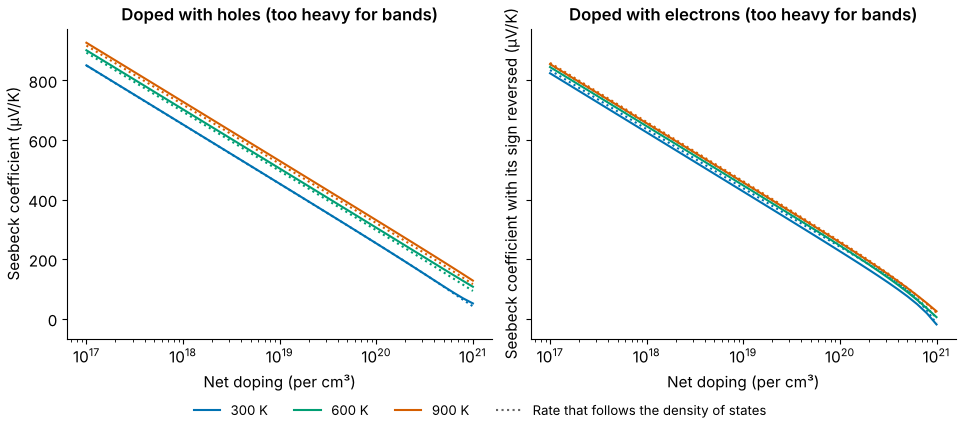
The Seebeck coefficient of Al5Bi2Cl21 (S458) from its bands alone, for grains side by side. Solid lines give every carrier the same time between collisions, and dotted ones a rate of scattering in proportion to the density of states. Where the carriers are too heavy for bands, the values are only formal.

With holes, which are too heavy for band transport, so that these are formal values, BoltzTraP2's sums give the following, with S in μV/K:

| T (K) | Net doping per cm³ | Fermi level into the band (eV) | S xx | S yy | S zz | Mean S | Mean S in the second model | σ/τ (S/(m s)) |
| --- | --- | --- | --- | --- | --- | --- | --- | --- |
| 300 | 10¹⁷ | −0.219 | +844 | +865 | +903 | +850 | +850 | 2.34×10¹⁴ |
| 300 | 3×10¹⁷ | −0.191 | +749 | +770 | +808 | +756 | +755 | 7.01×10¹⁴ |
| 300 | 10¹⁸ | −0.160 | +645 | +667 | +705 | +652 | +651 | 2.33×10¹⁵ |
| 300 | 3×10¹⁸ | −0.131 | +551 | +572 | +610 | +557 | +557 | 7.00×10¹⁵ |
| 300 | 10¹⁹ | −0.100 | +447 | +468 | +506 | +453 | +453 | 2.32×10¹⁶ |
| 300 | 3×10¹⁹ | −0.071 | +352 | +374 | +411 | +358 | +358 | 6.91×10¹⁶ |
| 300 | 10²⁰ | −0.038 | +246 | +271 | +306 | +253 | +253 | 2.23×10¹⁷ |
| 300 | 3×10²⁰ | −0.005 | +146 | +178 | +206 | +155 | +155 | 6.03×10¹⁷ |
| 300 | 10²¹ | +0.047 | +41 | +78 | +80 | +51 | +42 | 1.31×10¹⁸ |
| 600 | 10¹⁷ | −0.479 | +898 | +908 | +921 | +901 | +893 | 1.30×10¹⁴ |
| 600 | 3×10¹⁷ | −0.422 | +803 | +814 | +827 | +806 | +798 | 3.91×10¹⁴ |
| 600 | 10¹⁸ | −0.360 | +700 | +710 | +723 | +703 | +695 | 1.30×10¹⁵ |
| 600 | 3×10¹⁸ | −0.303 | +605 | +615 | +629 | +608 | +600 | 3.90×10¹⁵ |
| 600 | 10¹⁹ | −0.241 | +501 | +512 | +525 | +504 | +496 | 1.30×10¹⁶ |
| 600 | 3×10¹⁹ | −0.184 | +406 | +417 | +430 | +409 | +401 | 3.87×10¹⁶ |
| 600 | 10²⁰ | −0.120 | +303 | +312 | +325 | +306 | +297 | 1.26×10¹⁷ |
| 600 | 3×10²⁰ | −0.058 | +208 | +216 | +227 | +210 | +201 | 3.52×10¹⁷ |
| 600 | 10²¹ | +0.020 | +108 | +106 | +113 | +107 | +93 | 9.24×10¹⁷ |
| 900 | 10¹⁷ | −0.752 | +925 | +927 | +941 | +926 | +917 | 8.89×10¹³ |
| 900 | 3×10¹⁷ | −0.667 | +830 | +833 | +847 | +832 | +822 | 2.67×10¹⁴ |
| 900 | 10¹⁸ | −0.574 | +727 | +729 | +744 | +728 | +719 | 8.88×10¹⁴ |
| 900 | 3×10¹⁸ | −0.488 | +632 | +635 | +649 | +633 | +624 | 2.66×10¹⁵ |
| 900 | 10¹⁹ | −0.395 | +528 | +531 | +545 | +530 | +520 | 8.86×10¹⁵ |
| 900 | 3×10¹⁹ | −0.309 | +434 | +436 | +451 | +435 | +425 | 2.65×10¹⁶ |
| 900 | 10²⁰ | −0.214 | +330 | +332 | +346 | +331 | +321 | 8.66×10¹⁶ |
| 900 | 3×10²⁰ | −0.124 | +234 | +235 | +250 | +235 | +225 | 2.47×10¹⁷ |
| 900 | 10²¹ | −0.015 | +128 | +125 | +142 | +128 | +116 | 6.88×10¹⁷ |

With four different tenths of the k-points left out of the fit, the mean S at 300 K and 10¹⁹ holes per cm³ is +452.5, +452.6, +452.6 and +453.2.

With electrons, which are too heavy for band transport, so that these are formal values, BoltzTraP2's sums give the following, with S in μV/K:

| T (K) | Net doping per cm³ | Fermi level into the band (eV) | S xx | S yy | S zz | Mean S | Mean S in the second model | σ/τ (S/(m s)) |
| --- | --- | --- | --- | --- | --- | --- | --- | --- |
| 300 | 10¹⁷ | −0.200 | −832 | −768 | −765 | −824 | −834 | 6.53×10¹⁴ |
| 300 | 3×10¹⁷ | −0.171 | −737 | −673 | −671 | −729 | −740 | 1.96×10¹⁵ |
| 300 | 10¹⁸ | −0.140 | −633 | −569 | −567 | −625 | −636 | 6.53×10¹⁵ |
| 300 | 3×10¹⁸ | −0.112 | −539 | −474 | −472 | −531 | −541 | 1.96×10¹⁶ |
| 300 | 10¹⁹ | −0.080 | −435 | −370 | −368 | −427 | −438 | 6.51×10¹⁶ |
| 300 | 3×10¹⁹ | −0.051 | −339 | −275 | −272 | −332 | −344 | 1.94×10¹⁷ |
| 300 | 10²⁰ | −0.016 | −234 | −167 | −165 | −226 | −242 | 6.33×10¹⁷ |
| 300 | 3×10²⁰ | +0.024 | −132 | −63 | −61 | −126 | −146 | 1.77×10¹⁸ |
| 300 | 10²¹ | +0.116 | +22 | +29 | +34 | +19 | +16 | 3.58×10¹⁸ |
| 600 | 10¹⁷ | −0.436 | −847 | −809 | −805 | −845 | −854 | 4.91×10¹⁴ |
| 600 | 3×10¹⁷ | −0.379 | −753 | −714 | −710 | −750 | −759 | 1.47×10¹⁵ |
| 600 | 10¹⁸ | −0.317 | −649 | −611 | −607 | −646 | −655 | 4.91×10¹⁵ |
| 600 | 3×10¹⁸ | −0.260 | −554 | −516 | −512 | −551 | −561 | 1.47×10¹⁶ |
| 600 | 10¹⁹ | −0.197 | −450 | −412 | −408 | −447 | −457 | 4.90×10¹⁶ |
| 600 | 3×10¹⁹ | −0.139 | −354 | −317 | −313 | −352 | −361 | 1.46×10¹⁷ |
| 600 | 10²⁰ | −0.073 | −248 | −211 | −207 | −246 | −255 | 4.73×10¹⁷ |
| 600 | 3×10²⁰ | −0.004 | −144 | −113 | −107 | −143 | −151 | 1.30×10¹⁸ |
| 600 | 10²¹ | +0.113 | 0 | −33 | −5 | −5 | −3 | 2.63×10¹⁸ |
| 900 | 10¹⁷ | −0.684 | −854 | −852 | −833 | −855 | −859 | 3.67×10¹⁴ |
| 900 | 3×10¹⁷ | −0.599 | −760 | −757 | −739 | −760 | −764 | 1.10×10¹⁵ |
| 900 | 10¹⁸ | −0.505 | −656 | −653 | −635 | −656 | −660 | 3.66×10¹⁵ |
| 900 | 3×10¹⁸ | −0.420 | −561 | −559 | −540 | −561 | −566 | 1.10×10¹⁶ |
| 900 | 10¹⁹ | −0.326 | −457 | −455 | −436 | −457 | −461 | 3.65×10¹⁶ |
| 900 | 3×10¹⁹ | −0.240 | −362 | −361 | −341 | −362 | −366 | 1.09×10¹⁷ |
| 900 | 10²⁰ | −0.142 | −255 | −258 | −236 | −256 | −260 | 3.51×10¹⁷ |
| 900 | 3×10²⁰ | −0.044 | −153 | −167 | −139 | −154 | −157 | 9.56×10¹⁷ |
| 900 | 10²¹ | +0.099 | −19 | −114 | −37 | −25 | −20 | 2.02×10¹⁸ |

With four different tenths of the k-points left out of the fit, the mean S at 300 K and 10¹⁹ electrons per cm³ is −427.1, −426.7, −426.0 and −426.9.

### Limits

The error bar on a Seebeck coefficient from the bands alone is its largest change when a tenth of the k-points is left out of the fit. That covers the sampling alone, and not the functional or the model. Spin–orbit coupling is left out of S458, though heavy elements make up much of a band edge in the run that relaxed the cell, so that side's mass is uncertain. No power factor is given for holes. The holes' conductivity mass is over 3 electron masses, so they would go only about an atomic spacing between collisions, and band transport doesn't describe them. No power factor is given for electrons. The electrons' conductivity mass is over 3 electron masses, so they would go only about an atomic spacing between collisions, and band transport doesn't describe them. The holes are so heavy that they may hop, and the Seebeck coefficient of a band then doesn't apply. The electrons are so heavy that they may hop, and the Seebeck coefficient of a band then doesn't apply. The bands are taken as rigid, and as they are at 0 K. Whether the crystal can be doped so far, or survives these temperatures, isn't decided here.
